# Simulated properties of BaEuZnBr6, polymorph S267 (part 2 of 2)

The nominal charges in BaEuZnBr6 are Ba +2, Eu +2, Zn +2 and Br -1. A structure search gave the polymorphs and their orderings their names. “The learned potential” is the interatomic potential of that search. PET-MAD and PET-OMat are open learned potentials, and are named wherever they're used. These logs supplement a report on the compound, whose other calculations supply the inputs that aren't derived here.

S267, an ordered state, as relaxed in r²SCAN+rVV10 with no U, in fractional coordinates:
P1; a 7.550, b 7.598, c 10.807, α 79.0, β 76.0, γ 89.1
Ba 0.026 0.793 0.327
Ba 0.524 0.306 0.326
Eu 0.985 0.233 0.703
Eu 0.486 0.664 0.701
Zn 0.209 0.263 0.074
Zn 0.832 0.736 0.927
Br 0.279 0.315 0.838
Br 0.755 0.676 0.160
Br 0.754 0.441 0.524
Br 0.252 0.553 0.523
Br 0.900 0.155 0.140
Br 0.140 0.852 0.836
Br 0.642 0.936 0.472
Br 0.143 0.084 0.474
Br 0.657 0.959 0.819
Br 0.402 0.034 0.147
Br 0.735 0.464 0.872
Br 0.279 0.537 0.136
Ba has 8 Br at 3.18–3.43 Å; Eu has 7 Br at 2.90–3.30 Å; Zn has 4 Br at 2.38–2.44 Å.
By those neighbours, the Ba polyhedra share edges with one another and form sheets; the Eu polyhedra share corners and edges with one another and form sheets; no two Zn share an anion. All the bonds between cations and anions together form a three-dimensional network.

A calculation below may use another cell or other axes, or relax the structure again.

## Native point defects in polymorph S267 of BaEuZnBr₆

### The set-up

The host is state S267. Its space group is P1, with 18 atoms in its smallest cell.

Each defect is put in a supercell of 72 atoms, whose edges are 12.75, 14.60 and 14.88 Å and whose angles are 110.6°, 66.2° and 103.4°. A defect lies 12.75 Å from its nearest image. The supercell's vectors are the rows (1, 1, −1), (1, 0, 1) and (1, −1, −1) in the small cell's. The cell is held at the perfect crystal's size and shape, as suits a dilute defect, and all the atoms move, with no symmetry imposed.

The energies are from VASP in r²SCAN+rVV10, with plane waves to 420 eV and lighter PAW datasets than the crystal's own relaxation had, as is usual for supercells. The supercell has one k-point, (0.230, 0.270, 0.292), chosen so that the waves of the shortest lattice vectors are small there, which is meant to average a defect level's dispersion. A second point, (0.313, −0.147, 0.167), is used to measure the error of that choice. VASP's output for the small cell, with these settings, ended as follows.

```
       N       E                     dE             d eps       ncg     rms          rms(c)
...
DAV:  13    -0.338514089833E+03   -0.58015E-02   -0.38790E-02 10974   0.191E+00    0.240E+00
DAV:  14    -0.338516884280E+03   -0.27944E-02   -0.68703E-03 10839   0.359E-01    0.166E+00
DAV:  15    -0.338517868269E+03   -0.98399E-03   -0.15486E-03 11631   0.178E-01    0.128E+00
DAV:  16    -0.338518289764E+03   -0.42149E-03   -0.44574E-03 10029   0.466E-01    0.645E-01
DAV:  17    -0.338518469870E+03   -0.18011E-03   -0.78373E-04 11352   0.143E-01    0.276E-01
DAV:  18    -0.338518481474E+03   -0.11604E-04   -0.28545E-04 11244   0.816E-02    0.110E-01
DAV:  19    -0.338518482594E+03   -0.11199E-05   -0.10437E-04  9858   0.623E-02    0.817E-02
DAV:  20    -0.338518479534E+03    0.30598E-05   -0.39872E-05  6690   0.380E-02
   1 F= -.33851848E+03 E0= -.33851848E+03  d E =-.478538E-20  mag=    14.0000

  free  energy   TOTEN  =      -338.51847953 eV
  energy  without entropy=     -338.51847953  energy(sigma->0) =     -338.51847953
```

The perfect supercell's runs took 73 min of wall time on 16 CPU cores. VASP's last iterations for it, and its energy in eV, were these.

```
       N       E                     dE             d eps       ncg     rms          rms(c)
DAV:   1    -0.135407568806E+04   -0.13541E+04   -0.70085E-04  1400   0.183E-01    0.473E-02
DAV:   2    -0.135407573478E+04   -0.46726E-04   -0.59121E-04  1344   0.968E-02    0.485E-02
DAV:   3    -0.135407573137E+04    0.34151E-05   -0.65803E-05   896   0.679E-02    0.281E-02
DAV:   4    -0.135407572411E+04    0.72571E-05   -0.33391E-05   848   0.604E-02
   1 F= -.13540757E+04 E0= -.13540757E+04  d E =-.644998E-45  mag=    56.0000

  free  energy   TOTEN  =     -1354.07572411 eV
  energy  without entropy=    -1354.07572411  energy(sigma->0) =    -1354.07572411
```

With the second sampling of k, which measures the error of the first, it gave this.

```
   1 F= -.13540778E+04 E0= -.13540778E+04  d E =-.157570E-53  mag=    55.9989
```

Its levels round the gap, in eV, were these.

```
 spin component 1
 k-point     1 :       0.2300    0.2700    0.2920
  band No.  band energies     occupation
    347       0.7508      1.00000
    348       0.7523      1.00000
    349       0.7597      1.00000
    350       0.7640      1.00000
    351       0.7697      1.00000
    352       0.7724      1.00000
    353       3.9884      0.00000
    354       4.1513      0.00000
    355       4.1848      0.00000
    356       4.4636      0.00000
    357       4.4783      0.00000
    358       4.5526      0.00000
 spin component 2
 k-point     1 :       0.2300    0.2700    0.2920
  band No.  band energies     occupation
    291      -0.7751      1.00000
    292      -0.7658      1.00000
    293      -0.7465      1.00000
    294      -0.7251      1.00000
    295      -0.6550      1.00000
    296      -0.6519      1.00000
    297       4.0962      0.00000
    298       4.2619      0.00000
    299       4.2894      0.00000
    300       4.5352      0.00000
    301       4.5846      0.00000
    302       4.6400      0.00000
```

It printed this electrostatic potential at each atom, as an electron's energy in eV. Its atoms are Zn 1 to 8, Br 9 to 56, Ba 57 to 64 and Eu 65 to 72.

```
       1 -43.5612       2 -43.7181       3 -43.5602       4 -43.7236       5 -43.5587
       6 -43.7204       7 -43.5603       8 -43.7192       9 -69.3045      10 -69.1700
      11 -68.9032      12 -68.9021      13 -69.0603      14 -69.2822      15 -68.5637
      16 -68.5846      17 -69.2634      18 -69.0026      19 -69.4171      20 -69.2053
      21 -69.3040      22 -69.1758      23 -68.9096      24 -68.9134      25 -69.0605
      26 -69.2845      27 -68.5659      28 -68.5838      29 -69.2686      30 -69.0022
      31 -69.4140      32 -69.2099      33 -69.3076      34 -69.1766      35 -68.9098
      36 -68.9101      37 -69.0554      38 -69.2788      39 -68.5637      40 -68.5829
      41 -69.2661      42 -68.9977      43 -69.4171      44 -69.2059      45 -69.3071
      46 -69.1694      47 -68.8969      48 -68.9090      49 -69.0630      50 -69.2904
      51 -68.5526      52 -68.5867      53 -69.2628      54 -69.0038      55 -69.4116
      56 -69.2072      57 -43.5898      58 -43.6240      59 -43.5994      60 -43.6316
      61 -43.5950      62 -43.6290      63 -43.5984      64 -43.6281      65 -45.4427
      66 -45.4171      67 -45.4406      68 -45.4220      69 -45.4431      70 -45.4170
      71 -45.4388      72 -45.4153
```

With these settings the largest force in the small cell was 0.056 eV/Å, so its atoms were relaxed again, which left 0.021 eV/Å on a 3×3×3 mesh. All the work on the small cell took 20 min of wall time on 60 CPU cores. The perfect supercell's energy is −1354.0757 eV, or −18.8066 eV per atom, against −338.5185/18 = −18.8066 from the small cell on that mesh. Defects are compared with the perfect supercell, and the second sampling shows how much of that difference cancels. The ions' moments start parallel. A Hubbard term is added, with U − J = 5.3 eV on the f shell of Eu (fitted to give HSE06's gap), in the crystal and in every phase that holds that element.

A defect's formation energy is

E_f = E_defect − E_perfect + E_corr − Σ n_i μ_i + q (E_v + E_F),

where n_i atoms of element i are added from a reservoir at the chemical potential μ_i, q is the defect's charge, E_v is the top of the valence band, E_F is the Fermi level above it, and E_corr removes what the charge owes to the cell's finite size. The sections that follow find each term.

### The band edges and the screening

These are the small cell's levels, in eV, at the k-points that hold the valence band's top and the conduction band's bottom.

```
 spin component 1
 k-point     1 :      -0.5000    0.0000   -0.5000
  band No.  band energies     occupation
     85       0.7197      1.00000
     86       0.7295      1.00000
     87       0.7575      1.00000
     88       0.7714      1.00000
     89       4.3475      0.00000
     90       4.5501      0.00000
     91       4.7759      0.00000

 spin component 1
 k-point     2 :       0.0000    0.0000    0.0000
  band No.  band energies     occupation
     86       0.7350      1.00000
     87       0.7529      1.00000
     88       0.7698      1.00000
     89       3.6916      0.00000
     90       4.3661      0.00000
     91       4.7084      0.00000
     92       4.9549      0.00000
```

In the small cell the valence band's top is at 0.771 eV and the conduction band's bottom at 3.692 eV, from the cell's mean electrostatic potential. That is a gap of 2.92 eV with the Hubbard term, against 0.94 eV with the fuller PAW datasets and cutoff of the crystal's own relaxation and no such term.

The edges aren't shifted to a hybrid functional's here, so E_v = 0.771 eV and the gap of 2.92 eV are those of r²SCAN+rVV10+U. The calculation of the optical properties, which has its error bar, gave this polymorph an HSE06 gap of 2.94 eV, which is about the same, as is to be expected of a U that was fitted to such a gap.

A charged defect is screened by both the electrons and the relaxed ions, so its correction needs the static permittivity.

The tensor is the one that DFT gave for this polymorph's dielectric response, and its principal values are 6.7, 7.0 and 8.1.

| Static permittivity | x | y | z |
|---|---|---|---|
| x | 7.18 | −0.07 | 0.61 |
| y | −0.07 | 7.05 | −0.30 |
| z | 0.61 | −0.30 | 7.50 |

### The chemical potentials

The potentials must add up to the crystal's energy, and mustn't be so high that another phase would grow instead. From the competing phases that the structure search had relaxed in its learned potential, those that bound this region were picked, with the pure elements, and calculated with the supercells' settings. Each takes the form that that potential puts lowest at 0 K, or a nearly equal one, so molecular elements are solids or lone molecules with no thermal energy. A phase marked as estimated was too large, didn't finish or ended in a false electronic state, and keeps the height that the learned potential gives it against the calculated ones. A U suits ions and not metals, so the pure metals that have one, and their alloys, may be far too high, the more so if they ran without moments. That shifts their Δμ and every value against the pure elements, but cancels under any condition that those phases don't bound. A phase whose cell had already been relaxed in DFT, for the crystal's stability, keeps that cell, and only its atoms move.

VASP's last line for each phase is this, with the cell that it's for.

```
Br20Eu10        1 F= -.71831467E+03 E0= -.71831467E+03  d E =-.151687E-17  mag=    70.0000
Ba1             1 F= -.26196286E+02 E0= -.26193293E+02  d E =-.598479E-02
Eu2             1 F= -.77085170E+02 E0= -.77079632E+02  d E =-.110762E-01  mag=    16.6367
Br8Ba4          1 F= -.23961317E+03 E0= -.23961317E+03  d E =-.397753E-20
Zn2Br4          1 F= -.75431386E+02 E0= -.75431386E+02  d E =-.805725E-36
Eu2Br6          1 F= -.17013841E+03 E0= -.17013730E+03  d E =-.221702E-02  mag=    12.0052
Zn4Br16Ba4      1 F= -.39045139E+03 E0= -.39045139E+03  d E =-.151787E-34
Br4             1 F= -.52251281E+02 E0= -.52251281E+02  d E =-.799729E-36
Zn2             1 F= -.17124987E+02 E0= -.17124525E+02  d E =-.922904E-03
```

A phase's energy is its E0 over its atoms, and its formation energy is that less the pure elements' in the same proportions. For the crystal that is −18.8066 − (0.1111 × (−26.1933) + 0.1111 × (−38.5398) + 0.1111 × (−8.5623) + 0.6667 × (−13.0628)) = −1.954 eV per atom.

| Phase | Space group | Energy (eV/atom) | Formation energy (eV/atom) | In the learned potential | Source | Wall time |
|---|---|---|---|---|---|---|
| EuBr₂ | P4/n | −23.9438 | −2.389 | −2.423 | DFT | 36 min on 60 CPU cores, with the cell held |
| Ba | Im-3m | −26.1933 | 0.000 | 0.000 | DFT | 1 min on 16 CPU cores, with the cell's relaxation |
| Ba₈Eu₇Br₃₄ | I4/m | −21.1255 | −2.279 | −2.341 | estimated |  |
| Eu | P6_3/mmc | −38.5398 | 0.000 | 0.000 | DFT | 16 min on 16 CPU cores, with the cell's relaxation |
| BaBr₂ | Pnma | −19.9678 | −2.528 | −2.585 | DFT | 2 min on 16 CPU cores, with the cell held |
| ZnBr₂ | P4_2/nmc | −12.5719 | −1.009 | −1.099 | DFT | 4 min on 16 CPU cores, with the cell's relaxation |
| EuBr₃ | Cmcm | −21.2672 | −1.835 | −1.918 | DFT | 60 min on 16 CPU cores, with the cell's relaxation |
| BaZnBr₄ | Pnna | −16.2688 | −1.768 | −1.843 | DFT | 3 min on 60 CPU cores, with the cell held |
| Br | Cmce | −13.0628 | 0.000 | 0.000 | DFT | 4 min on 16 CPU cores, with the cell's relaxation |
| Zn | P6_3/mmc | −8.5623 | 0.000 | 0.000 | DFT | 2 min on 16 CPU cores, with the cell's relaxation |
| BaEuZnBr₆ | P1 | −18.8066 | −1.954 |  | DFT |  |

With these settings the crystal lies 21 meV per atom above a mixture of EuBr₂, BaBr₂ and ZnBr₂, so no chemical potentials make it stable. A choice has to be made, and the one made here is to raise every other phase by those 21 meV per atom. The crystal then just touches that mixture, and the potentials can move only as far as the mixture's own can. This describes a metastable crystal that is kept from splitting, and a potential can exceed its pure element's by that much.

Writing Δμ for a potential less the pure element's, the crystal requires 0.1111 Δμ(Ba) + 0.1111 Δμ(Eu) + 0.1111 Δμ(Zn) + 0.6667 Δμ(Br) = −1.954 eV. The region's corners are these, in eV.

| Δμ(Ba) | Δμ(Eu) | Δμ(Zn) | Δμ(Br) | Phases that it touches |
|---|---|---|---|---|
| −7.14 | −6.72 | −2.58 | −0.19 | EuBr₂, Ba₈Eu₇Br₃₄, BaBr₂, ZnBr₂, BaZnBr₄ |
| −4.54 | −4.12 | 0.02 | −1.49 | EuBr₂, BaBr₂, ZnBr₂, BaZnBr₄, Zn |

Two conditions are followed in full, each the mean of the corners at one extreme. Br-rich, where the crystal touches EuBr₂, Ba₈Eu₇Br₃₄, BaBr₂, ZnBr₂ and BaZnBr₄, has Δμ = −7.14 eV for Ba, −6.72 eV for Eu, −2.58 eV for Zn and −0.19 eV for Br. Br-poor, where the crystal touches EuBr₂, BaBr₂, ZnBr₂, BaZnBr₄ and Zn, has Δμ = −4.54 eV for Ba, −4.12 eV for Eu, 0.02 eV for Zn and −1.49 eV for Br.

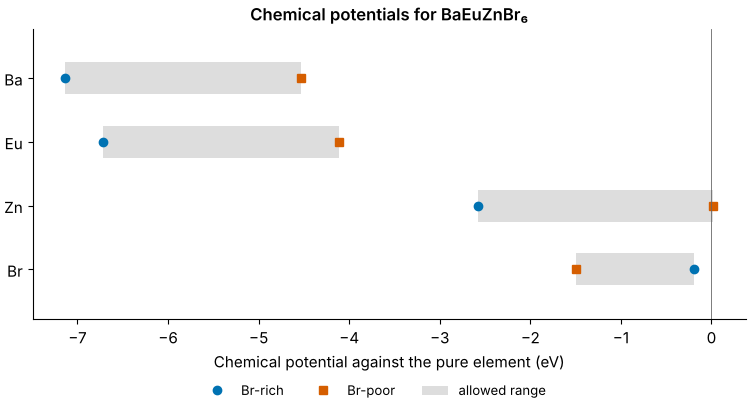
The range over which each element's chemical potential can vary, and its values under the two conditions that are used. The ranges aren't independent, since the potentials must add up to the crystal's own energy.

### Choosing each defect's site

The small cell has 18 distinct sites, and the widest corners of the atoms' Voronoi cells give 8 distinct voids. Its vectors are (7.550, 0.000, 0.032), (0.119, 7.597, 0.004) and (2.567, 2.011, 10.303) Å.

| Site | Fractional coordinates | In the small cell | Nearest atom (Å) |
|---|---|---|---|
| Ba1 | 0.026 0.793 0.327 | 1 |  |
| Ba2 | 0.524 0.306 0.326 | 1 |  |
| Eu1 | 0.985 0.233 0.703 | 1 |  |
| Eu2 | 0.486 0.664 0.701 | 1 |  |
| Zn1 | 0.209 0.263 0.074 | 1 |  |
| Zn2 | 0.832 0.736 0.927 | 1 |  |
| Br1 | 0.279 0.315 0.838 | 1 |  |
| Br2 | 0.755 0.676 0.160 | 1 |  |
| Br3 | 0.754 0.441 0.524 | 1 |  |
| Br4 | 0.252 0.553 0.523 | 1 |  |
| Br5 | 0.900 0.155 0.140 | 1 |  |
| Br6 | 0.140 0.852 0.836 | 1 |  |
| Br7 | 0.642 0.936 0.472 | 1 |  |
| Br8 | 0.143 0.084 0.474 | 1 |  |
| Br9 | 0.657 0.959 0.819 | 1 |  |
| Br10 | 0.402 0.034 0.147 | 1 |  |
| Br11 | 0.735 0.464 0.872 | 1 |  |
| Br12 | 0.279 0.537 0.136 | 1 |  |
| void 1 | 0.905 0.750 0.630 | 1 | 3.08 |
| void 2 | 0.409 0.180 0.602 | 1 | 2.87 |
| void 3 | 0.414 0.084 0.667 | 1 | 2.79 |
| void 4 | 0.993 0.339 0.314 | 1 | 2.76 |
| void 5 | 0.474 0.776 0.331 | 1 | 2.66 |
| void 6 | 0.130 0.904 0.072 | 1 | 2.65 |
| void 7 | 0.082 0.417 0.374 | 1 | 2.64 |
| void 8 | 0.414 0.710 0.284 | 1 | 2.63 |

Every vacancy, interstitial and antisite was first relaxed, shaken and neutral, in the potential PET-MAD, with the far atoms held, and the lowest site of each kind went on to DFT. Cations and anions were put on one another's sites only where their electronegativities are close. Such a potential knows no charge states, so a charged defect may prefer another site. The table gives the energy that it returned for each, in eV, with a star where the relaxation hadn't ended. The perfect supercell's was −294.473.

| Defect | Sites | Chosen |
|---|---|---|
| Ba vacancy | Ba1 −289.518; Ba2 −289.551 | Ba2 |
| Ba interstitial | void 1 −296.910*; void 2 −295.047; void 3 −295.078; void 4 −294.398; void 5 −294.638; void 6 −296.858*; void 7 −294.447; void 8 −294.675 | void 1 |
| Ba-on-Eu antisite | Eu1 −292.465; Eu2 −292.460 | Eu1 |
| Ba-on-Zn antisite | Zn1 −297.343; Zn2 −298.959 | Zn2 |
| Eu vacancy | Eu1 −287.450; Eu2 −287.401 | Eu1 |
| Eu interstitial | void 1 −297.686; void 2 −296.360; void 3 −296.345; void 4 −297.213*; void 5 −296.563; void 6 −298.277; void 7 −297.128*; void 8 −296.565 | void 6 |
| Eu-on-Ba antisite | Ba1 −296.004; Ba2 −295.900 | Ba1 |
| Eu-on-Zn antisite | Zn1 −299.943; Zn2 −300.418 | Zn2 |
| Zn vacancy | Zn1 −294.037; Zn2 −295.231 | Zn2 |
| Zn interstitial | void 1 −293.793; void 2 −293.919; void 3 −293.910; void 4 −293.915; void 5 −293.560; void 6 −294.300*; void 7 −293.907; void 8 −293.535 | void 6 |
| Zn-on-Ba antisite | Ba1 −289.160; Ba2 −289.234 | Ba2 |
| Zn-on-Eu antisite | Eu1 −287.035; Eu2 −286.990 | Eu1 |
| Br vacancy | Br1 −287.991; Br2 −291.032; Br3 −288.055; Br4 −287.937; Br5 −290.214; Br6 −290.004; Br7 −288.288; Br8 −288.174; Br9 −290.017; Br10 −290.000; Br11 −290.179; Br12 −290.158 | Br2 |
| Br interstitial | void 1 −298.159; void 2 −298.452; void 3 −298.373; void 4 −298.086; void 5 −297.486; void 6 −298.289*; void 7 −298.083; void 8 −297.474 | void 2 |

Together these 62 relaxations took 2 min of wall time on 60 CPU cores.

As a check on that choice, the same relaxations were made in PET-OMat. The two potentials move the perfect crystal's atoms from DFT's places by 0.22 and 0.01 Å (root mean square). Where the second prefers another site, that one went to DFT too, and the lower energy counts.

| Defect | Sites |
|---|---|
| Ba vacancy | Ba1 −302.032; Ba2 −302.038 |
| Ba interstitial | void 1 −310.305*; void 2 −309.448; void 3 −309.480; void 4 −310.150*; void 5 −308.926; void 6 −310.212*; void 7 −309.043; void 8 −308.961 |
| Ba-on-Eu antisite | Eu1 −300.485; Eu2 −300.483 |
| Ba-on-Zn antisite | Zn1 −311.363; Zn2 −311.952 |
| Eu vacancy | Eu1 −294.189; Eu2 −294.157 |
| Eu interstitial | void 1 −318.836*; void 2 −317.925; void 3 −317.923; void 4 −318.483*; void 5 −317.449; void 6 −318.586*; void 7 −317.522; void 8 −317.474 |
| Eu-on-Ba antisite | Ba1 −316.353; Ba2 −316.345 |
| Eu-on-Zn antisite | Zn1 −319.781; Zn2 −320.225* |
| Zn vacancy | Zn1 −306.277; Zn2 −306.787 |
| Zn interstitial | void 1 −307.911; void 2 −307.907; void 3 −307.918; void 4 −307.753; void 5 −307.620; void 6 −307.527; void 7 −307.753; void 8 −307.576 |
| Zn-on-Ba antisite | Ba1 −302.794; Ba2 −302.522* |
| Zn-on-Eu antisite | Eu1 −295.304; Eu2 −295.287 |
| Br vacancy | Br1 −303.990; Br2 −304.337; Br3 −303.721; Br4 −303.715; Br5 −304.140; Br6 −304.218; Br7 −303.958; Br8 −303.930; Br9 −304.165; Br10 −303.996; Br11 −304.261; Br12 −304.023 |
| Br interstitial | void 1 −310.656; void 2 −310.564; void 3 −310.556; void 4 −310.504; void 5 −310.273; void 6 −309.965*; void 7 −310.499; void 8 −310.228 |

Together these 62 relaxations took 1 min of wall time on 60 CPU cores.

### How a charged supercell is read

A charged supercell has a neutralising background, and its charge meets its own images. The correction is that of Kumagai and Oba: the energy of a point charge's lattice in the permittivity above is taken away, and so is q times the constant by which the potential at the far atoms differs from that point charge's. The scatter about that constant, to which strain, shifted layers and any carrier held far from the defect also add, goes into the error bar. One thing is added to their method. A host atom whose potential misses the far atoms' median by over 1.5 V, and five times their median miss, has usually changed its charge or its bonds. So it and its nearest neighbours aren't counted among the far atoms.

Each defect's orbitals are measured from the perfect supercell's highest filled level, 0.772 eV, after aligning the two cells' mean potentials. Those well inside its gap, which ends at 3.22 eV on this scale, are listed, with the last filled and first empty ones. That highest level isn't E_v, since the supercell's one k-point misses the true band edges. In the same functional those lie at 0.00 and 2.92 eV on this scale. Atoms are numbered as in each supercell.

An orbital spans 1/Σw² atoms, where w are its shares in the atoms' spheres. The perfect supercell's highest filled and lowest empty orbitals span 3 and 26.2. A carrier counts as gone to a band if its orbital spans over 40% as many atoms as that band's, and lies no more than 0.35 eV into the gap from it. If the orbital closely resembles the band's own, twice that depth is allowed. An orbital that spans at most 12 atoms, and is centred within 3.2 Å of the defect, always counts as the defect's own. So does one that is mostly on a single ion, or whose band's edge is itself a level of single ions.

### The defects, one by one

Each energy's error bar adds these in quadrature, in this order: its change with the second sampling of k, the charge times the scatter of the far atoms' potentials, and the energy that the optimiser still expected to gain, or that of the last three steps where a large force was left. The sum goes up to the next 0.01 eV, unless it's within 0.003 eV of the one below, and is never under 0.01 eV. In VASP's lines F is the free energy and E0 the energy without smearing, which is the one used, and the count of steps starts again whenever the program did. Each defect's first charges were guessed from its ions' nominal charges or valence electrons, and go up to three steps towards neutral or just past it. The cheaper defects at least got a further charge where the last was stable and wouldn't repel another carrier, or lost a carrier to a band, and some a second start where two charges had relaxed to different structures. A transition level's error bar is found in the same way, from the difference of its two states' changes with k and from their other parts, over the change of charge.

The nominal charges, +2 for Ba, +2 for Eu, +2 for Zn and −1 for Br, balance the formula and choose the charges and dopants that are tried. They needn't be the ions' real ones.

#### The Ba vacancy, on site Ba2

##### Charge 0

VASP printed this energy after each step of the relaxation, in eV, and then these last iterations.

```
   1 F= -.13198387E+04 E0= -.13198271E+04  d E =-.231917E-01  mag=    54.0000
   1 F= -.13172913E+04 E0= -.13172793E+04  d E =-.131729E+04  mag=    54.0000
   2 F= -.13199083E+04 E0= -.13198961E+04  d E =-.131991E+04  mag=    54.0000
   1 F= -.13199528E+04 E0= -.13199409E+04  d E =-.238060E-01  mag=    54.0000

       N       E                     dE             d eps       ncg     rms          rms(c)
DAV:   1    -0.131996859676E+04   -0.13200E+04   -0.80327E-02  1530   0.993E-01    0.757E+00
DAV:   2    -0.131995329297E+04    0.15304E-01   -0.10513E-01  1305   0.234E+00    0.310E+00
DAV:   3    -0.131995280605E+04    0.48692E-03   -0.10135E-02  1035   0.867E-01
   1 F= -.13199528E+04 E0= -.13199409E+04  d E =-.238060E-01  mag=    54.0000

  free  energy   TOTEN  =     -1319.95280605 eV
  energy  without entropy=    -1319.92900001  energy(sigma->0) =    -1319.94090303
```

It started from PET-MAD's structure, with the bonds round one or two ions bent to hold the extra charge, slightly shaken. In 4 steps F fell by 0.11 eV, E0 ended at −1319.9409 eV, and the largest force ended at 0.289 eV/Å. The relaxation hadn't ended, with about 0.13 eV still to gain, so the energy is an upper bound. The cell's moment is 54.00 μB, against 56.00 without the defect. The relaxation took 205 min of wall time on 60 CPU cores.

Its atoms are Zn 1 to 8, Br 9 to 56, Ba 57 to 63 and Eu 64 to 71. These are the relaxed atoms nearest to the defect, and any others that moved far, with the moments that VASP found in their spheres.

| Atom | From the defect (Å) | Offset x, y, z (Å) | Moved (Å) | Moment (μB) |
|---|---|---|---|---|
| Br27 | 3.22 | 1.25 −2.54 1.54 | 0.04 | −0.03 |
| Br10 | 3.22 | 1.31 2.43 −1.66 | 0.08 | 0.00 |
| Br16 | 3.27 | −2.59 −1.29 1.52 | 0.13 | −0.03 |
| Br13 | 3.41 | 2.32 −1.56 −1.95 | 0.07 | 0.00 |
| Br11 | 3.44 | 2.28 1.49 2.11 | 0.09 | −0.03 |
| Br18 | 3.48 | −1.43 −2.53 −1.91 | 0.11 | 0.00 |
| Br20 | 3.58 | −2.34 1.50 −2.25 | 0.29 | 0.00 |
| Br12 | 3.59 | −1.58 2.36 2.20 | 0.20 | −0.03 |
| Zn1 | 3.87 | −2.86 −0.76 −2.50 | 0.21 | 0.00 |
| Br43 | 4.68 | 0.49 0.30 −4.65 | 0.05 | −0.02 |
| Eu70 | 4.87 | −3.04 0.19 3.80 | 0.11 | 6.33 |
| Zn6 | 4.90 | 1.37 2.49 −3.99 | 0.09 | 0.00 |
| Ba57 | 5.11 | −3.60 3.62 −0.06 | 0.12 | 0.00 |
| Eu65 | 5.13 | 0.71 3.39 3.79 | 0.13 | 6.30 |

VASP's levels round the last filled one were these, in eV.

```
 spin component 1
 k-point     1 :       0.2300    0.2700    0.2920
  band No.  band energies     occupation
    341       0.2224      0.99625
    342       0.2325      0.97494
    343       0.2358      0.95803
    344       0.2444      0.86733
    345       0.2460      0.84199
    346       0.2540      0.66908
    347       0.2618      0.45469
    348       0.2703      0.23769
    349       3.7161      0.00000
    350       3.8427      0.00000
    351       3.9172      0.00000
    352       4.1353      0.00000
 spin component 2
 k-point     1 :       0.2300    0.2700    0.2920
  band No.  band energies     occupation
    287      -0.7165      1.00000
    288      -0.6276      1.00000
    289      -0.5855      1.00000
    290      -0.5690      1.00000
    291      -0.5191      1.00000
    292      -0.4128      1.00000
    293       3.8637      0.00000
    294       3.9975      0.00000
    295       4.1041      0.00000
    296       4.3401      0.00000
    297       4.4244      0.00000
    298       4.4997      0.00000
```

The mean potential at the atoms differs from the perfect cell's so that +0.332 eV is added to each, and the perfect cell's highest filled level, 0.772 eV, is taken away. The shares are from VASP's projections on the atoms.

| Spin | Band | Level (eV) | Filling | Atoms spanned | Largest shares |
|---|---|---|---|---|---|
| up | 346 | −0.19 | 0.67 | 3.9 | Eu67 38%, Eu64 29%, Eu71 14% |
| up | 347 | −0.18 | 0.45 | 7.2 | Eu70 21%, Eu68 17%, Eu71 14% |
| down | 292 | −0.85 | 1.00 | 2.9 | Br18 56%, Br16 16%, Br53 7% |
| down | 293 | 3.42 | 0.00 | 16.4 | Zn2 16%, Zn8 14%, Zn4 7% |

The orbital that holds the hole, or part of it, spans 6.3 atoms and lies near the valence band's edge, so the hole has gone to the band. From this start the defect doesn't localise that carrier, so this isn't counted as a charge state of its own. The carrier is taken as free, which leaves out any weaker binding.

##### Charge −2

VASP printed this energy after each step of the relaxation, in eV, and then these last iterations.

```
   1 F= -.13186778E+04 E0= -.13186778E+04  d E =-.200966E-14  mag=    56.0000
   1 F= -.13185612E+04 E0= -.13185612E+04  d E =-.131856E+04  mag=    56.0000
   2 F= -.13189895E+04 E0= -.13189895E+04  d E =-.131899E+04  mag=    56.0000
   3 F= -.13191291E+04 E0= -.13191291E+04  d E =-.131913E+04  mag=    56.0000
   4 F= -.13191714E+04 E0= -.13191714E+04  d E =-.131917E+04  mag=    56.0000
   5 F= -.13191789E+04 E0= -.13191789E+04  d E =-.131918E+04  mag=    56.0000
   6 F= -.13191890E+04 E0= -.13191890E+04  d E =-.131919E+04  mag=    56.0000
   7 F= -.13191817E+04 E0= -.13191817E+04  d E =-.131918E+04  mag=    56.0000
   8 F= -.13191946E+04 E0= -.13191946E+04  d E =-.131919E+04  mag=    56.0000
   9 F= -.13191954E+04 E0= -.13191954E+04  d E =-.131920E+04  mag=    56.0000
  10 F= -.13192002E+04 E0= -.13192002E+04  d E =-.131920E+04  mag=    56.0000
  11 F= -.13191898E+04 E0= -.13191898E+04  d E =-.131919E+04  mag=    56.0000
  12 F= -.13192026E+04 E0= -.13192026E+04  d E =-.131920E+04  mag=    56.0000
  13 F= -.13191966E+04 E0= -.13191966E+04  d E =-.131920E+04  mag=    56.0000
  14 F= -.13192046E+04 E0= -.13192046E+04  d E =-.131920E+04  mag=    56.0000
  15 F= -.13191975E+04 E0= -.13191975E+04  d E =-.131920E+04  mag=    56.0000
  16 F= -.13192055E+04 E0= -.13192055E+04  d E =-.131921E+04  mag=    56.0000
  17 F= -.13191990E+04 E0= -.13191990E+04  d E =-.131920E+04  mag=    56.0000
   1 F= -.13191990E+04 E0= -.13191990E+04  d E =-.750141E-15  mag=    56.0000

       N       E                     dE             d eps       ncg     rms          rms(c)
DAV:   1    -0.131919901643E+04   -0.13192E+04   -0.71406E-05   992   0.134E-01    0.169E-02
DAV:   2    -0.131919902392E+04   -0.74897E-05   -0.85074E-05   920   0.763E-02    0.271E-02
DAV:   3    -0.131919902905E+04   -0.51323E-05   -0.55901E-05   840   0.443E-02    0.159E-02
DAV:   4    -0.131919903176E+04   -0.27155E-05   -0.34141E-05   840   0.573E-02
   1 F= -.13191990E+04 E0= -.13191990E+04  d E =-.750141E-15  mag=    56.0000

  free  energy   TOTEN  =     -1319.19903176 eV
  energy  without entropy=    -1319.19903176  energy(sigma->0) =    -1319.19903176
```

At this charge every ion could keep its nominal one. It started from the perfect crystal's positions, slightly shaken. In 19 steps F fell by 0.52 eV, E0 ended at −1319.1990 eV, and the largest force ended at 0.108 eV/Å. The cell's moment is 56.00 μB, against 56.00 without the defect. The relaxation and the second sampling of k took 128 min of wall time on 16 CPU cores.

Its atoms are Zn 1 to 8, Br 9 to 56, Ba 57 to 63 and Eu 64 to 71. These are the relaxed atoms nearest to the defect, and any others that moved far, with the moments that VASP found in their spheres.

| Atom | From the defect (Å) | Offset x, y, z (Å) | Moved (Å) | Moment (μB) |
|---|---|---|---|---|
| Br27 | 3.07 | 1.26 −2.37 1.50 | 0.16 | −0.02 |
| Br10 | 3.14 | 1.30 2.34 −1.63 | 0.16 | 0.00 |
| Br16 | 3.22 | −2.50 −1.38 1.48 | 0.04 | −0.02 |
| Br11 | 3.46 | 2.29 1.49 2.13 | 0.11 | −0.02 |
| Br13 | 3.48 | 2.36 −1.56 −2.03 | 0.13 | 0.00 |
| Br18 | 3.50 | −1.47 −2.55 −1.89 | 0.14 | 0.00 |
| Br20 | 3.51 | −2.33 1.46 −2.18 | 0.21 | 0.00 |
| Br12 | 3.75 | −1.67 2.45 2.29 | 0.36 | −0.02 |
| Zn1 | 3.93 | −2.92 −0.81 −2.49 | 0.15 | 0.00 |
| Br43 | 4.74 | 0.51 0.28 −4.70 | 0.09 | −0.02 |
| Zn6 | 4.87 | 1.36 2.47 −3.97 | 0.10 | 0.00 |
| Eu70 | 4.89 | −3.04 0.15 3.82 | 0.10 | 6.66 |
| Ba57 | 5.06 | −3.58 3.58 −0.04 | 0.15 | 0.00 |
| Ba60 | 5.20 | 3.76 3.60 0.03 | 0.14 | 0.00 |

VASP's levels round the last filled one were these, in eV.

```
 spin component 1
 k-point     1 :       0.2300    0.2700    0.2920
  band No.  band energies     occupation
    343       0.6893      1.00000
    344       0.6984      1.00000
    345       0.7081      1.00000
    346       0.7310      1.00000
    347       0.7420      1.00000
    348       0.7632      1.00000
    349       3.7715      0.00000
    350       3.9271      0.00000
    351       4.0083      0.00000
    352       4.2554      0.00000
    353       4.3035      0.00000
    354       4.4061      0.00000
 spin component 2
 k-point     1 :       0.2300    0.2700    0.2920
  band No.  band energies     occupation
    287      -0.7116      1.00000
    288      -0.6755      1.00000
    289      -0.6248      1.00000
    290      -0.5563      1.00000
    291      -0.3889      1.00000
    292      -0.3418      1.00000
    293       3.8812      0.00000
    294       4.0287      0.00000
    295       4.1190      0.00000
    296       4.3317      0.00000
    297       4.4009      0.00000
    298       4.5056      0.00000
```

The mean potential at the atoms differs from the perfect cell's so that +0.150 eV is added to each, and the perfect cell's highest filled level, 0.772 eV, is taken away. The shares are from VASP's projections on the atoms.

| Spin | Band | Level (eV) | Filling | Atoms spanned | Largest shares |
|---|---|---|---|---|---|
| up | 346 | 0.11 | 1.00 | 1.1 | Eu70 97% |
| up | 347 | 0.12 | 1.00 | 1.1 | Eu70 95% |
| up | 348 | 0.14 | 1.00 | 1.1 | Eu70 96% |
| up | 349 | 3.15 | 0.00 | 18.4 | Zn2 16%, Zn4 10%, Zn8 8% |
| down | 292 | −0.96 | 1.00 | 3.1 | Br16 50%, Br27 23%, Br18 14% |
| down | 293 | 3.26 | 0.00 | 16.2 | Zn2 18%, Zn4 9%, Zn8 9% |

VASP's potentials at the atoms were these, in eV.

```
       1 -43.4357       2 -44.0611       3 -43.8743       4 -44.0130       5 -43.6263
       6 -43.7191       7 -43.8483       8 -43.9906       9 -69.4810      10 -68.7735
      11 -68.6805      12 -68.6550      13 -68.7610      14 -69.5404      15 -68.8183
      16 -68.0755      17 -69.5635      18 -68.5687      19 -69.6866      20 -68.8624
      21 -69.4736      22 -69.3934      23 -69.1769      24 -69.1789      25 -69.3532
      26 -69.4162      27 -68.0284      28 -68.8023      29 -69.5162      30 -69.2922
      31 -69.6864      32 -69.4594      33 -69.3116      34 -69.4639      35 -69.1062
      36 -69.1276      37 -69.3850      38 -69.6233      39 -68.7901      40 -68.8120
      41 -69.3727      42 -69.2042      43 -69.4260      44 -69.3629      45 -69.6087
      46 -69.4759      47 -69.0977      48 -69.1977      49 -69.1560      50 -69.5216
      51 -68.8361      52 -68.8518      53 -69.5299      54 -69.2756      55 -69.5957
      56 -69.4752      57 -43.8282      58 -43.6549      59 -43.9062      60 -43.8062
      61 -43.9554      62 -43.7086      63 -43.9112      64 -45.6146      65 -45.5283
      66 -45.7876      67 -45.5330      68 -45.6887      69 -45.6447      70 -45.4208
      71 -45.7259
```

The point-charge model gives +0.857 eV for the images. Beyond 6.38 Å the 39 far atoms' potentials differ from the model's by +0.123 V, with a scatter of 0.040 V. So E_corr = 0.857 − (−2)(0.123) = +1.103 eV.

E_defect − E_perfect = −1319.1990 − (−1354.0757) = 34.877 eV.

With the second sampling of k the same atoms gave this.

```
   1 F= -.13192033E+04 E0= -.13192033E+04  d E =-.881703E-39  mag=    55.9985
```

There the difference is −1319.2033 − (−1354.0778) = 34.875 eV. The error bar is √(0.002² + 0.080² + 0.013²), which is rounded to 0.08 eV.

Against the pure elements, with E_F = 0, E_f = 34.877 + (1.103) + (−26.193) + (−2)(0.771) = 8.24 ± 0.08 eV. It becomes 8.24 + (−7.14) = 1.11 eV when Br-rich and 8.24 + (−4.54) = 3.71 eV when Br-poor.

#### The Ba interstitial, from void 1

##### Charge 0

VASP printed this energy after each step of the relaxation, in eV, and then these last iterations.

```
   1 F= -.13798814E+04 E0= -.13798814E+04  d E =-.636255E-39  mag=    55.9997
   1 F= -.13806440E+04 E0= -.13806440E+04  d E =-.138064E+04  mag=    56.0000
   2 F= -.13809044E+04 E0= -.13809044E+04  d E =-.138090E+04  mag=    56.0000
   3 F= -.13809906E+04 E0= -.13809906E+04  d E =-.138099E+04  mag=    56.0000
   4 F= -.13810507E+04 E0= -.13810507E+04  d E =-.138105E+04  mag=    56.0000
   5 F= -.13810942E+04 E0= -.13810942E+04  d E =-.138109E+04  mag=    56.0000
   6 F= -.13811798E+04 E0= -.13811798E+04  d E =-.138118E+04  mag=    56.0000
   7 F= -.13812137E+04 E0= -.13812137E+04  d E =-.138121E+04  mag=    56.0000
   8 F= -.13813213E+04 E0= -.13813213E+04  d E =-.138132E+04  mag=    56.0000
   9 F= -.13814742E+04 E0= -.13814742E+04  d E =-.138147E+04  mag=    56.0000
  10 F= -.13816149E+04 E0= -.13816149E+04  d E =-.138161E+04  mag=    56.0000
  11 F= -.13817177E+04 E0= -.13817177E+04  d E =-.138172E+04  mag=    56.0000
  12 F= -.13817364E+04 E0= -.13817364E+04  d E =-.138174E+04  mag=    56.0000
  13 F= -.13817867E+04 E0= -.13817867E+04  d E =-.138179E+04  mag=    56.0000
  14 F= -.13818435E+04 E0= -.13818435E+04  d E =-.138184E+04  mag=    56.0000
   1 F= -.13818436E+04 E0= -.13818436E+04  d E =-.522668E-13  mag=    56.0000
   1 F= -.13818437E+04 E0= -.13818437E+04  d E =-.142143E-19  mag=    56.0002
   1 F= -.13818616E+04 E0= -.13818616E+04  d E =-.138186E+04  mag=    56.0000
   2 F= -.13818762E+04 E0= -.13818762E+04  d E =-.138188E+04  mag=    56.0000
   3 F= -.13818818E+04 E0= -.13818818E+04  d E =-.138188E+04  mag=    56.0000
   4 F= -.13818827E+04 E0= -.13818827E+04  d E =-.138188E+04  mag=    56.0000
   5 F= -.13818871E+04 E0= -.13818871E+04  d E =-.138189E+04  mag=    56.0000
   6 F= -.13818952E+04 E0= -.13818952E+04  d E =-.138190E+04  mag=    56.0000
   7 F= -.13818985E+04 E0= -.13818985E+04  d E =-.138190E+04  mag=    56.0000
   8 F= -.13818988E+04 E0= -.13818988E+04  d E =-.138190E+04  mag=    56.0000
   9 F= -.13818998E+04 E0= -.13818998E+04  d E =-.138190E+04  mag=    56.0000
  10 F= -.13818996E+04 E0= -.13818996E+04  d E =-.138190E+04  mag=    56.0000
  11 F= -.13819019E+04 E0= -.13819019E+04  d E =-.138190E+04  mag=    56.0000
  12 F= -.13819018E+04 E0= -.13819018E+04  d E =-.138190E+04  mag=    56.0000
  13 F= -.13819046E+04 E0= -.13819046E+04  d E =-.138190E+04  mag=    56.0000
  14 F= -.13819043E+04 E0= -.13819043E+04  d E =-.138190E+04  mag=    56.0000
  15 F= -.13819057E+04 E0= -.13819057E+04  d E =-.138191E+04  mag=    56.0000
  16 F= -.13819053E+04 E0= -.13819053E+04  d E =-.138191E+04  mag=    56.0000
   1 F= -.13819062E+04 E0= -.13819062E+04  d E =-.752721E-53  mag=    56.0000

       N       E                     dE             d eps       ncg     rms          rms(c)
...
DAV:  10    -0.138190857948E+04    0.46902E-03   -0.28526E-03  1980   0.171E-01    0.452E-01
DAV:  11    -0.138190827102E+04    0.30846E-03   -0.57713E-04  1215   0.127E-01    0.464E-01
DAV:  12    -0.138190776200E+04    0.50902E-03   -0.26068E-04  1095   0.149E-01    0.350E-01
DAV:  13    -0.138190670483E+04    0.10572E-02   -0.12807E-03  1605   0.272E-01    0.170E-01
DAV:  14    -0.138190620071E+04    0.50412E-03   -0.18516E-03  1830   0.276E-01    0.157E-01
DAV:  15    -0.138190617929E+04    0.21420E-04   -0.12833E-03  1710   0.175E-01
   1 F= -.13819062E+04 E0= -.13819062E+04  d E =-.752721E-53  mag=    56.0000

  free  energy   TOTEN  =     -1381.90617929 eV
  energy  without entropy=    -1381.90617929  energy(sigma->0) =    -1381.90617929
```

It has 2 electrons more than the nominal charges would give. It started from PET-MAD's structure, with the bonds round one or two ions bent to hold the extra charge, slightly shaken. In 34 steps F fell by 2.02 eV, E0 ended at −1381.9062 eV, and the largest force ended at 0.067 eV/Å. The cell's moment is 56.00 μB, against 56.00 without the defect. The last 18 of those steps, a run of their own, and the second sampling of k took 40 min of wall time on 60 CPU cores.

Its atoms are Zn 1 to 8, Br 9 to 56, Ba 57 to 65 and Eu 66 to 73. These are the relaxed atoms nearest to the defect, and any others that moved far, with the moments that VASP found in their spheres.

| Atom | From the defect (Å) | Offset x, y, z (Å) | Moved (Å) | Moment (μB) |
|---|---|---|---|---|
| Ba65 (the defect's) | 0.00 | 0.00 0.00 0.00 |  | 0.00 |
| Br19 | 3.07 | −2.10 −2.10 −0.76 | 0.52 | −0.02 |
| Br38 | 3.10 | 1.62 1.49 −2.19 | 1.23 | −0.02 |
| Br46 | 3.11 | −1.12 0.71 2.81 | 0.64 | 0.00 |
| Zn2 | 3.28 | −0.48 3.18 0.67 | 2.84 | −0.01 |
| Br17 | 3.31 | −2.37 1.63 −1.64 | 0.50 | −0.02 |
| Br33 | 3.48 | 2.05 −2.61 −1.05 | 0.36 | −0.01 |
| Br20 | 3.49 | 2.87 −0.42 1.94 | 0.22 | 0.00 |
| Br49 | 3.84 | 0.11 −3.26 2.03 | 0.23 | 0.00 |
| Zn1 | 3.85 | 2.33 −2.73 1.39 | 0.10 | 0.00 |
| Eu68 | 4.54 | −0.36 3.76 −2.52 | 0.14 | 6.66 |
| Eu71 | 4.58 | 3.69 −0.55 −2.65 | 0.29 | 6.66 |
| Eu66 | 4.62 | −0.45 −3.85 −2.51 | 0.12 | 6.66 |
| Br36 | 4.79 | 1.19 −1.69 −4.32 | 0.04 | −0.01 |
| Ba57 | 4.85 | 1.54 1.81 4.23 | 0.31 | 0.00 |
| Br45 | 5.39 | 2.14 4.86 −0.92 | 0.33 | −0.01 |
| Br37 | 5.51 | 0.57 4.72 2.78 | 1.03 | 0.00 |
| Br52 | 5.83 | −0.13 2.56 −5.24 | 0.71 | −0.01 |
| Br15 | 6.32 | −3.65 0.85 −5.09 | 0.39 | −0.01 |

These pairs are much closer than any of their kind in the perfect crystal: Zn–Eu at 3.25 Å and Zn–Ba at 3.28 Å.

VASP's levels round the last filled one were these, in eV.

```
 spin component 1
 k-point     1 :       0.2300    0.2700    0.2920
  band No.  band energies     occupation
    352       1.1342      1.00000
    353       1.1552      1.00000
    354       1.1594      1.00000
    355       1.1653      1.00000
    356       1.1734      1.00000
    357       1.3232      1.00000
    358       4.1037      0.00000
    359       4.2370      0.00000
    360       4.2796      0.00000
    361       4.4672      0.00000
    362       4.5232      0.00000
    363       4.5743      0.00000
 spin component 2
 k-point     1 :       0.2300    0.2700    0.2920
  band No.  band energies     occupation
    296      -0.5411      1.00000
    297      -0.4999      1.00000
    298      -0.4630      1.00000
    299      -0.4296      1.00000
    300      -0.3835      1.00000
    301       1.1139      1.00000
    302       4.1864      0.00000
    303       4.3182      0.00000
    304       4.3820      0.00000
    305       4.5475      0.00000
    306       4.6223      0.00000
    307       4.6991      0.00000
```

The mean potential at the atoms differs from the perfect cell's so that −0.160 eV is added to each, and the perfect cell's highest filled level, 0.772 eV, is taken away. The shares are from VASP's projections on the atoms.

| Spin | Band | Level (eV) | Filling | Atoms spanned | Largest shares |
|---|---|---|---|---|---|
| up | 352 | 0.20 | 1.00 | 1.9 | Eu68 66%, Eu67 32% |
| up | 353 | 0.22 | 1.00 | 1.9 | Eu68 65%, Eu67 32% |
| up | 354 | 0.23 | 1.00 | 2.1 | Eu67 49%, Eu68 49% |
| up | 355 | 0.23 | 1.00 | 1.9 | Eu68 66%, Eu67 31% |
| up | 356 | 0.24 | 1.00 | 2.2 | Eu67 50%, Eu68 46% |
| up | 357 | 0.39 | 1.00 | 3 | Eu68 54%, Zn2 16%, Eu67 13% |
| up | 358 | 3.17 | 0.00 | 21.1 | Zn4 16%, Zn2 5%, Ba65 5% |
| down | 301 | 0.18 | 1.00 | 3.2 | Zn2 53%, Br37 12%, Br17 9% |
| down | 302 | 3.25 | 0.00 | 21.8 | Zn4 13%, Zn2 7%, Ba57 7% |

E_defect − E_perfect = −1381.9062 − (−1354.0757) = −27.830 eV.

With the second sampling of k the same atoms gave this.

```
   1 F= -.13819210E+04 E0= -.13819210E+04  d E =-.247707E-12  mag=    56.0002
```

There the difference is −1381.9210 − (−1354.0778) = −27.843 eV. The error bar is √(0.013² + 0.004²), which is rounded to 0.02 eV.

Against the pure elements, with E_F = 0, E_f = −27.830 − (−26.193) = −1.64 ± 0.02 eV. It becomes −1.64 − (−7.14) = 5.50 eV when Br-rich and −1.64 − (−4.54) = 2.90 eV when Br-poor.

#### The Ba-on-Eu antisite, on site Eu1

##### Charge 0

VASP printed this energy after each step of the relaxation, in eV, and then these last iterations.

```
   1 F= -.13416105E+04 E0= -.13416105E+04  d E =-.886465E-22  mag=    49.0000
   1 F= -.13417084E+04 E0= -.13417084E+04  d E =-.163641E-16  mag=    49.0000
   1 F= -.13417086E+04 E0= -.13417086E+04  d E =-.291655E-16  mag=    49.0000
   1 F= -.13418581E+04 E0= -.13418581E+04  d E =-.134186E+04  mag=    49.0000
   2 F= -.13419479E+04 E0= -.13419479E+04  d E =-.134195E+04  mag=    49.0000
   3 F= -.13419449E+04 E0= -.13419449E+04  d E =-.134194E+04  mag=    49.0000
   4 F= -.13419616E+04 E0= -.13419616E+04  d E =-.134196E+04  mag=    49.0000
   5 F= -.13419403E+04 E0= -.13419403E+04  d E =-.134194E+04  mag=    49.0000
   6 F= -.13419618E+04 E0= -.13419618E+04  d E =-.134196E+04  mag=    49.0000
   7 F= -.13419536E+04 E0= -.13419536E+04  d E =-.134195E+04  mag=    49.0000
   8 F= -.13419612E+04 E0= -.13419612E+04  d E =-.134196E+04  mag=    49.0000
   9 F= -.13419537E+04 E0= -.13419537E+04  d E =-.134195E+04  mag=    49.0000
  10 F= -.13419579E+04 E0= -.13419579E+04  d E =-.134196E+04  mag=    49.0000
  11 F= -.13419388E+04 E0= -.13419388E+04  d E =-.134194E+04  mag=    49.0000
  12 F= -.13419522E+04 E0= -.13419522E+04  d E =-.134195E+04  mag=    49.0000
   1 F= -.13419526E+04 E0= -.13419526E+04  d E =-.364996E-16  mag=    49.0000

       N       E                     dE             d eps       ncg     rms          rms(c)
DAV:   1    -0.134195248609E+04   -0.13420E+04   -0.17328E-03  1845   0.371E-01    0.110E-01
DAV:   2    -0.134195256830E+04   -0.82210E-04   -0.11672E-03  1695   0.101E-01    0.254E-01
DAV:   3    -0.134195257355E+04   -0.52516E-05   -0.81126E-05   900   0.825E-02    0.246E-01
DAV:   4    -0.134195258104E+04   -0.74947E-05   -0.50382E-05   900   0.690E-02
   1 F= -.13419526E+04 E0= -.13419526E+04  d E =-.364996E-16  mag=    49.0000

  free  energy   TOTEN  =     -1341.95258104 eV
  energy  without entropy=    -1341.95258104  energy(sigma->0) =    -1341.95258104
```

At this charge every ion could keep its nominal one. It started from PET-MAD's structure, slightly shaken. In 16 steps F fell by 0.34 eV, E0 ended at −1341.9526 eV, and the largest force ended at 0.139 eV/Å. The cell's moment is 49.00 μB, against 56.00 without the defect. The last 14 of those steps, a run of their own, and the second sampling of k took 37 min of wall time on 60 CPU cores.

Its atoms are Zn 1 to 8, Br 9 to 56, Ba 57 to 65 and Eu 66 to 72. These are the relaxed atoms nearest to the defect, and any others that moved far, with the moments that VASP found in their spheres.

| Atom | From the defect (Å) | Offset x, y, z (Å) | Moved (Å) | Moment (μB) |
|---|---|---|---|---|
| Ba59 (the defect's) | 0.00 | 0.00 0.00 0.00 | 0.16 | 0.00 |
| Br40 | 3.08 | 0.65 −1.54 −2.59 | 0.07 | 0.00 |
| Br33 | 3.19 | 2.80 0.89 1.23 | 0.15 | −0.01 |
| Br19 | 3.19 | −1.53 2.23 1.69 | 0.22 | −0.01 |
| Br29 | 3.26 | −2.30 −1.98 1.20 | 0.26 | −0.01 |
| Br11 | 3.27 | −2.18 1.33 −2.05 | 0.11 | −0.01 |
| Br50 | 3.38 | 1.48 −2.74 1.30 | 0.16 | −0.01 |
| Br36 | 3.41 | 1.70 2.13 −2.04 | 0.06 | −0.01 |
| Zn4 | 4.13 | −0.64 −3.42 2.22 | 0.15 | 0.00 |
| Br49 | 4.30 | 0.53 0.31 4.25 | 0.07 | 0.00 |
| Zn1 | 4.68 | 2.74 1.00 3.66 | 0.02 | 0.00 |
| Br27 | 4.77 | −3.11 −2.63 −2.49 | 0.10 | −0.01 |
| Zn2 | 4.91 | −0.52 4.37 2.18 | 0.09 | 0.00 |
| Eu66 | 5.03 | −3.74 3.35 −0.22 | 0.10 | 6.66 |

VASP's levels round the last filled one were these, in eV.

```
 spin component 1
 k-point     1 :       0.2300    0.2700    0.2920
  band No.  band energies     occupation
    340       0.7917      1.00000
    341       0.7964      1.00000
    342       0.8020      1.00000
    343       0.8041      1.00000
    344       0.8173      1.00000
    345       0.8274      1.00000
    346       4.0491      0.00000
    347       4.1956      0.00000
    348       4.2306      0.00000
    349       4.5106      0.00000
    350       4.5302      0.00000
    351       4.5915      0.00000
 spin component 2
 k-point     1 :       0.2300    0.2700    0.2920
  band No.  band energies     occupation
    291      -0.7347      1.00000
    292      -0.7315      1.00000
    293      -0.6923      1.00000
    294      -0.6754      1.00000
    295      -0.6151      1.00000
    296      -0.5983      1.00000
    297       4.1432      0.00000
    298       4.2909      0.00000
    299       4.3376      0.00000
    300       4.5786      0.00000
    301       4.6264      0.00000
    302       4.6691      0.00000
```

The mean potential at the atoms differs from the perfect cell's so that −0.034 eV is added to each, and the perfect cell's highest filled level, 0.772 eV, is taken away. The shares are from VASP's projections on the atoms.

| Spin | Band | Level (eV) | Filling | Atoms spanned | Largest shares |
|---|---|---|---|---|---|
| up | 345 | 0.02 | 1.00 | 1.3 | Eu68 87%, Eu69 4%, Eu66 3% |
| up | 346 | 3.24 | 0.00 | 25.3 | Zn8 12%, Zn2 9%, Zn6 7% |
| down | 296 | −1.40 | 1.00 | 14.4 | Br42 12%, Br15 11%, Br40 9% |
| down | 297 | 3.34 | 0.00 | 24 | Zn2 11%, Zn8 10%, Zn4 7% |

E_defect − E_perfect = −1341.9526 − (−1354.0757) = 12.123 eV.

With the second sampling of k the same atoms gave this.

```
   1 F= -.13419546E+04 E0= -.13419546E+04  d E =-.120130E-17  mag=    48.9999
```

There the difference is −1341.9546 − (−1354.0778) = 12.123 eV. The error bar is √(0.000² + 0.015²), which is rounded to 0.02 eV.

Against the pure elements, with E_F = 0, E_f = 12.123 − (−26.193) + (−38.540) = −0.22 ± 0.02 eV. It becomes −0.22 − (−7.14) + (−6.72) = 0.20 eV when Br-rich and −0.22 − (−4.54) + (−4.12) = 0.19 eV when Br-poor.

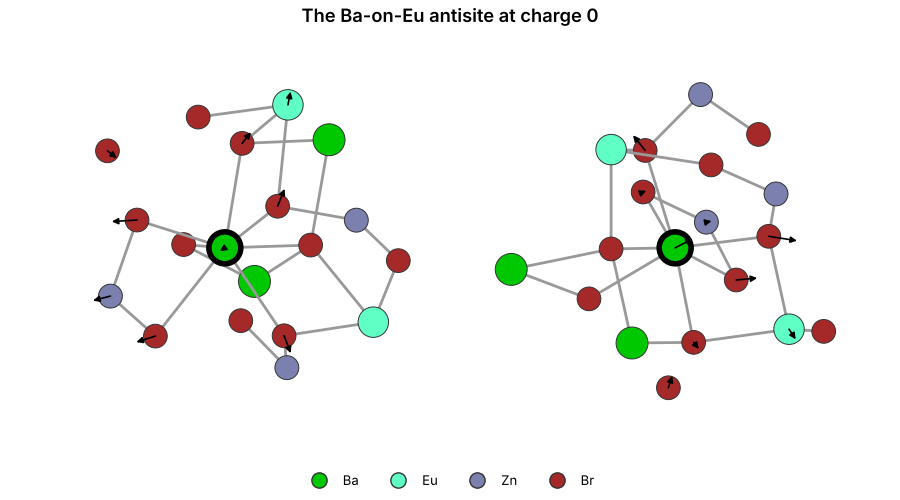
The relaxed atoms within 5.4 Å of the Ba-on-Eu antisite at charge 0, in two views. The defect's own atom has a thick black ring. An arrow starts at an atom's new place and shows the move that brought it there, 4 times enlarged, where that is over 0.1 Å.

##### Charge −1

VASP printed this energy after each step of the relaxation, in eV, and then these last iterations.

```
   1 F= -.13378258E+04 E0= -.13378258E+04  d E =-.567639E-07  mag=    49.9999
   1 F= -.13378930E+04 E0= -.13378930E+04  d E =-.133789E+04  mag=    49.9940
   2 F= -.13379643E+04 E0= -.13379643E+04  d E =-.133796E+04  mag=    49.9895
   3 F= -.13379725E+04 E0= -.13379725E+04  d E =-.133797E+04  mag=    49.9903
   4 F= -.13379814E+04 E0= -.13379814E+04  d E =-.133798E+04  mag=    50.0022
   5 F= -.13379894E+04 E0= -.13379894E+04  d E =-.133799E+04  mag=    50.0011
   6 F= -.13379951E+04 E0= -.13379951E+04  d E =-.133800E+04  mag=    50.0022
   7 F= -.13380117E+04 E0= -.13380117E+04  d E =-.133801E+04  mag=    50.0049
   8 F= -.13379448E+04 E0= -.13379448E+04  d E =-.133794E+04  mag=    49.9982
   9 F= -.13380993E+04 E0= -.13380993E+04  d E =-.133810E+04  mag=    50.0049
  10 F= -.13381378E+04 E0= -.13381378E+04  d E =-.133814E+04  mag=    49.9983
  11 F= -.13381955E+04 E0= -.13381955E+04  d E =-.133820E+04  mag=    50.0009
  12 F= -.13381942E+04 E0= -.13381942E+04  d E =-.133819E+04  mag=    50.0000
  13 F= -.13382173E+04 E0= -.13382173E+04  d E =-.133822E+04  mag=    49.9989
  14 F= -.13382259E+04 E0= -.13382259E+04  d E =-.133823E+04  mag=    49.9990
  15 F= -.13382374E+04 E0= -.13382374E+04  d E =-.133824E+04  mag=    49.9996
  16 F= -.13382357E+04 E0= -.13382357E+04  d E =-.133824E+04  mag=    50.0001
  17 F= -.13382380E+04 E0= -.13382380E+04  d E =-.133824E+04  mag=    50.0000
  18 F= -.13382388E+04 E0= -.13382388E+04  d E =-.133824E+04  mag=    49.9997
  19 F= -.13382459E+04 E0= -.13382459E+04  d E =-.133825E+04  mag=    50.0003
  20 F= -.13382461E+04 E0= -.13382461E+04  d E =-.133825E+04  mag=    50.0003
  21 F= -.13382500E+04 E0= -.13382500E+04  d E =-.133825E+04  mag=    50.0003
  22 F= -.13382489E+04 E0= -.13382489E+04  d E =-.133825E+04  mag=    50.0001
  23 F= -.13382508E+04 E0= -.13382508E+04  d E =-.133825E+04  mag=    49.9999
  24 F= -.13382456E+04 E0= -.13382456E+04  d E =-.133825E+04  mag=    50.0001
  25 F= -.13382519E+04 E0= -.13382519E+04  d E =-.133825E+04  mag=    50.0002
  26 F= -.13382503E+04 E0= -.13382503E+04  d E =-.133825E+04  mag=    50.0000
  27 F= -.13382533E+04 E0= -.13382533E+04  d E =-.133825E+04  mag=    49.9999
  28 F= -.13382507E+04 E0= -.13382507E+04  d E =-.133825E+04  mag=    50.0001
   1 F= -.13382539E+04 E0= -.13382539E+04  d E =-.865284E-11  mag=    50.0000

       N       E                     dE             d eps       ncg     rms          rms(c)
...
DAV:  12    -0.133825514998E+04    0.37420E-02   -0.39306E-03  2055   0.531E-01    0.355E-01
DAV:  13    -0.133825513387E+04    0.16113E-04   -0.44253E-03  2265   0.179E-01    0.235E-01
DAV:  14    -0.133825489327E+04    0.24060E-03   -0.11200E-04   990   0.117E-01    0.167E-01
DAV:  15    -0.133825419872E+04    0.69455E-03   -0.34765E-04  1035   0.231E-01    0.114E-01
DAV:  16    -0.133825404471E+04    0.15401E-03   -0.91989E-04  1350   0.156E-01    0.867E-02
DAV:  17    -0.133825390800E+04    0.13672E-03   -0.29511E-04  1080   0.149E-01
   1 F= -.13382539E+04 E0= -.13382539E+04  d E =-.865284E-11  mag=    50.0000

  free  energy   TOTEN  =     -1338.25390800 eV
  energy  without entropy=    -1338.25390800  energy(sigma->0) =    -1338.25390800
```

It has 1 electron more than the nominal charges would give. It started from the perfect crystal's positions, with the bonds round one or two ions bent to hold the extra charge, slightly shaken. In 30 steps F fell by 0.43 eV, E0 ended at −1338.2539 eV, and the largest force ended at 0.056 eV/Å. The cell's moment is 50.00 μB, against 56.00 without the defect. The relaxation and the second sampling of k took 115 min of wall time on 60 CPU cores.

Its atoms are Zn 1 to 8, Br 9 to 56, Ba 57 to 65 and Eu 66 to 72. These are the relaxed atoms nearest to the defect, and any others that moved far, with the moments that VASP found in their spheres.

| Atom | From the defect (Å) | Offset x, y, z (Å) | Moved (Å) | Moment (μB) |
|---|---|---|---|---|
| Ba59 (the defect's) | 0.00 | 0.00 0.00 0.00 | 0.18 | 0.00 |
| Br40 | 3.10 | 0.47 −1.32 −2.77 | 0.36 | 0.00 |
| Br29 | 3.18 | −2.26 −1.92 1.16 | 0.23 | 0.02 |
| Br50 | 3.19 | 1.72 −2.57 0.80 | 0.52 | 0.05 |
| Br33 | 3.23 | 2.78 1.01 1.28 | 0.14 | −0.01 |
| Br19 | 3.23 | −1.51 2.30 1.70 | 0.19 | −0.01 |
| Br11 | 3.30 | −2.18 1.42 −2.02 | 0.11 | −0.01 |
| Br36 | 3.41 | 1.67 2.24 −1.96 | 0.05 | −0.01 |
| Zn4 | 4.13 | −0.36 −3.33 2.41 | 0.36 | 0.33 |
| Br49 | 4.33 | 0.53 0.38 4.28 | 0.07 | 0.00 |
| Zn1 | 4.72 | 2.75 1.06 3.69 | 0.04 | 0.00 |
| Br27 | 4.85 | −3.18 −2.64 −2.54 | 0.05 | −0.01 |
| Zn2 | 4.99 | −0.54 4.46 2.18 | 0.10 | 0.00 |
| Eu66 | 5.06 | −3.72 3.43 −0.20 | 0.08 | 6.66 |
| Br34 | 5.90 | −0.87 −3.03 4.99 | 0.52 | 0.07 |

VASP's levels round the last filled one were these, in eV.

```
 spin component 1
 k-point     1 :       0.2300    0.2700    0.2920
  band No.  band energies     occupation
    341       0.9421      1.00000
    342       0.9429      1.00000
    343       0.9607      1.00000
    344       0.9639      1.00000
    345       0.9853      1.00000
    346       2.8809      1.00000
    347       4.0386      0.00000
    348       4.1619      0.00000
    349       4.4072      0.00000
    350       4.4686      0.00000
    351       4.5359      0.00000
    352       4.6080      0.00000
 spin component 2
 k-point     1 :       0.2300    0.2700    0.2920
  band No.  band energies     occupation
    291      -0.7395      1.00000
    292      -0.6929      1.00000
    293      -0.6440      1.00000
    294      -0.6221      1.00000
    295      -0.6101      1.00000
    296      -0.5233      1.00000
    297       3.7923      0.00000
    298       4.1560      0.00000
    299       4.2615      0.00000
    300       4.5084      0.00000
    301       4.5423      0.00000
    302       4.6227      0.00000
```

The mean potential at the atoms differs from the perfect cell's so that −0.051 eV is added to each, and the perfect cell's highest filled level, 0.772 eV, is taken away. The shares are from VASP's projections on the atoms.

| Spin | Band | Level (eV) | Filling | Atoms spanned | Largest shares |
|---|---|---|---|---|---|
| up | 341 | 0.12 | 1.00 | 1.1 | Eu72 97% |
| up | 342 | 0.12 | 1.00 | 1 | Eu72 98% |
| up | 343 | 0.14 | 1.00 | 1.2 | Eu68 90%, Eu72 7% |
| up | 344 | 0.14 | 1.00 | 1.3 | Eu72 88%, Eu68 9% |
| up | 345 | 0.16 | 1.00 | 1.1 | Eu72 97% |
| up | 346 | 2.06 | 1.00 | 3.4 | Zn4 50%, Br34 14%, Br50 13% |
| up | 347 | 3.22 | 0.00 | 19.1 | Zn8 15%, Zn6 10%, Zn2 7% |
| down | 296 | −1.35 | 1.00 | 6.8 | Br29 30%, Br54 15%, Br27 15% |
| down | 297 | 2.97 | 0.00 | 3.7 | Zn4 49%, Br34 11%, Br50 9% |

VASP's potentials at the atoms were these, in eV.

```
       1 -43.6049       2 -43.7694       3 -43.6176       4 -42.2917       5 -43.5357
       6 -43.7293       7 -43.5946       8 -43.7797       9 -69.3339      10 -69.2162
      11 -68.9037      12 -68.9751      13 -69.0810      14 -69.3410      15 -68.6047
      16 -68.6062      17 -69.2677      18 -69.0220      19 -69.3991      20 -69.2770
      21 -69.2653      22 -69.2582      23 -68.9399      24 -68.8987      25 -69.1227
      26 -69.2879      27 -68.5352      28 -68.6766      29 -68.5793      30 -69.0737
      31 -68.7751      32 -69.2618      33 -69.2402      34 -68.4834      35 -68.8857
      36 -68.8145      37 -69.1035      38 -69.3256      39 -68.5991      40 -68.4728
      41 -69.2808      42 -68.9375      43 -69.4064      44 -69.1371      45 -69.3325
      46 -69.2343      47 -68.9700      48 -68.9026      49 -69.1630      50 -68.4974
      51 -68.6033      52 -68.5963      53 -69.2603      54 -69.0181      55 -69.4830
      56 -69.2477      57 -43.6542      58 -43.6671      59 -43.4099      60 -43.5856
      61 -43.6765      62 -43.6335      63 -43.4543      64 -43.5628      65 -43.6867
      66 -45.4336      67 -45.3575      68 -45.2156      69 -45.4179      70 -45.4405
      71 -45.4917      72 -45.1829
```

The point-charge model gives +0.214 eV for the images. Beyond 6.38 Å the 38 far atoms' potentials differ from the model's by −0.039 V, with a scatter of 0.039 V. So E_corr = 0.214 − (−1)(−0.039) = +0.175 eV.

E_defect − E_perfect = −1338.2539 − (−1354.0757) = 15.822 eV.

With the second sampling of k the same atoms gave this.

```
   1 F= -.13382684E+04 E0= -.13382684E+04  d E =-.163374E-13  mag=    50.0002
```

There the difference is −1338.2684 − (−1354.0778) = 15.809 eV. The error bar is √(0.012² + 0.039² + 0.006²), which is rounded to 0.04 eV.

Against the pure elements, with E_F = 0, E_f = 15.822 + (0.175) − (−26.193) + (−38.540) + (−1)(0.771) = 2.88 ± 0.04 eV. It becomes 2.88 − (−7.14) + (−6.72) = 3.30 eV when Br-rich and 2.88 − (−4.54) + (−4.12) = 3.30 eV when Br-poor.

##### Its transition levels

Of these states, that at 0 is lowest for every Fermi level in the gap. This leaves out charge +1, for which no run reached a usable energy, and which could add a level.

#### The Ba-on-Zn antisite, on site Zn2

##### Charge 0

VASP printed this energy after each step of the relaxation, in eV, and then these last iterations.

```
   1 F= -.13745668E+04 E0= -.13745668E+04  d E =-.167900E-17  mag=    56.0000
   1 F= -.13748512E+04 E0= -.13748512E+04  d E =-.137485E+04  mag=    56.0000
   2 F= -.13749351E+04 E0= -.13749351E+04  d E =-.137494E+04  mag=    56.0000
   3 F= -.13749678E+04 E0= -.13749678E+04  d E =-.137497E+04  mag=    56.0000
   4 F= -.13749859E+04 E0= -.13749859E+04  d E =-.137499E+04  mag=    56.0000
   5 F= -.13749891E+04 E0= -.13749891E+04  d E =-.137499E+04  mag=    56.0000
   6 F= -.13749917E+04 E0= -.13749917E+04  d E =-.137499E+04  mag=    56.0000
   7 F= -.13749945E+04 E0= -.13749945E+04  d E =-.137499E+04  mag=    56.0000
   8 F= -.13749953E+04 E0= -.13749953E+04  d E =-.137500E+04  mag=    56.0000
   9 F= -.13749954E+04 E0= -.13749954E+04  d E =-.137500E+04  mag=    56.0000
  10 F= -.13749980E+04 E0= -.13749980E+04  d E =-.137500E+04  mag=    56.0000
  11 F= -.13749979E+04 E0= -.13749979E+04  d E =-.137500E+04  mag=    56.0000
  12 F= -.13749991E+04 E0= -.13749991E+04  d E =-.137500E+04  mag=    56.0000
  13 F= -.13749995E+04 E0= -.13749995E+04  d E =-.137500E+04  mag=    56.0000
  14 F= -.13750005E+04 E0= -.13750005E+04  d E =-.137500E+04  mag=    56.0000
  15 F= -.13750012E+04 E0= -.13750012E+04  d E =-.137500E+04  mag=    56.0000
   1 F= -.13750023E+04 E0= -.13750023E+04  d E =-.106396E-20  mag=    56.0000

       N       E                     dE             d eps       ncg     rms          rms(c)
...
DAV:   7    -0.137500395922E+04    0.11103E-02   -0.28704E-03  2112   0.170E-01    0.922E-01
DAV:   8    -0.137500331024E+04    0.64898E-03   -0.25173E-03  1760   0.207E-01    0.462E-01
DAV:   9    -0.137500295537E+04    0.35487E-03   -0.10771E-03  1504   0.215E-01    0.320E-01
DAV:  10    -0.137500249219E+04    0.46319E-03   -0.14196E-03  1408   0.206E-01    0.189E-01
DAV:  11    -0.137500227416E+04    0.21802E-03   -0.78444E-04  1304   0.183E-01    0.168E-01
DAV:  12    -0.137500232722E+04   -0.53052E-04   -0.11066E-03  1248   0.140E-01
   1 F= -.13750023E+04 E0= -.13750023E+04  d E =-.106396E-20  mag=    56.0000

  free  energy   TOTEN  =     -1375.00232722 eV
  energy  without entropy=    -1375.00232722  energy(sigma->0) =    -1375.00232722
```

At this charge every ion could keep its nominal one. It started from PET-MAD's structure, slightly shaken. In 17 steps F fell by 0.44 eV, E0 ended at −1375.0023 eV, and the largest force ended at 0.067 eV/Å. The cell's moment is 56.00 μB, against 56.00 without the defect. The relaxation and the second sampling of k took 105 min of wall time on 16 CPU cores.

Its atoms are Zn 1 to 7, Br 8 to 55, Ba 56 to 64 and Eu 65 to 72. These are the relaxed atoms nearest to the defect, and any others that moved far, with the moments that VASP found in their spheres.

| Atom | From the defect (Å) | Offset x, y, z (Å) | Moved (Å) | Moment (μB) |
|---|---|---|---|---|
| Ba56 (the defect's) | 0.00 | 0.00 0.00 0.00 | 1.08 | 0.00 |
| Br18 | 3.06 | −2.03 −2.08 −0.96 | 0.47 | −0.02 |
| Br45 | 3.06 | −1.18 0.72 2.73 | 0.77 | 0.00 |
| Br37 | 3.09 | 1.59 1.47 −2.20 | 1.04 | −0.02 |
| Br16 | 3.24 | −2.23 1.78 −1.53 | 0.31 | −0.02 |
| Br19 | 3.43 | 2.88 −0.47 1.79 | 0.17 | 0.00 |
| Br32 | 3.50 | 2.01 −2.59 −1.22 | 0.40 | −0.01 |
| Br48 | 3.75 | 0.09 −3.24 1.89 | 0.25 | 0.00 |
| Zn1 | 3.81 | 2.32 −2.77 1.21 | 0.07 | 0.00 |
| Br36 | 4.34 | 0.24 3.93 1.84 | 0.20 | 0.00 |
| Eu70 | 4.67 | 3.66 −0.57 −2.85 | 0.27 | 6.66 |
| Ba57 | 4.68 | 1.56 1.76 4.05 | 0.30 | 0.00 |
| Eu67 | 4.71 | −0.31 3.83 −2.73 | 0.10 | 6.66 |
| Eu65 | 4.77 | −0.42 −3.86 −2.77 | 0.15 | 6.66 |
| Br51 | 5.90 | −0.05 2.49 −5.34 | 0.58 | −0.01 |
| Br50 | 6.46 | −0.85 3.33 5.47 | 0.31 | −0.01 |

VASP's levels round the last filled one were these, in eV.

```
 spin component 1
 k-point     1 :       0.2300    0.2700    0.2920
  band No.  band energies     occupation
    346       0.9732      1.00000
    347       0.9776      1.00000
    348       0.9894      1.00000
    349       0.9943      1.00000
    350       1.0050      1.00000
    351       1.0254      1.00000
    352       4.0990      0.00000
    353       4.2299      0.00000
    354       4.3383      0.00000
    355       4.4816      0.00000
    356       4.5446      0.00000
    357       4.6174      0.00000
 spin component 2
 k-point     1 :       0.2300    0.2700    0.2920
  band No.  band energies     occupation
    290      -0.6471      1.00000
    291      -0.6265      1.00000
    292      -0.5583      1.00000
    293      -0.5349      1.00000
    294      -0.5144      1.00000
    295      -0.4524      1.00000
    296       4.1903      0.00000
    297       4.3343      0.00000
    298       4.4260      0.00000
    299       4.5651      0.00000
    300       4.6508      0.00000
    301       4.7056      0.00000
```

The mean potential at the atoms differs from the perfect cell's so that −0.101 eV is added to each, and the perfect cell's highest filled level, 0.772 eV, is taken away. The shares are from VASP's projections on the atoms.

| Spin | Band | Level (eV) | Filling | Atoms spanned | Largest shares |
|---|---|---|---|---|---|
| up | 347 | 0.10 | 1.00 | 2 | Eu67 64%, Eu66 32% |
| up | 348 | 0.12 | 1.00 | 2.2 | Eu67 54%, Eu66 41% |
| up | 349 | 0.12 | 1.00 | 1.3 | Eu67 88%, Eu66 8% |
| up | 350 | 0.13 | 1.00 | 1.2 | Eu67 90%, Eu66 5% |
| up | 351 | 0.15 | 1.00 | 1.3 | Eu67 86%, Eu66 7% |
| up | 352 | 3.23 | 0.00 | 23.1 | Zn5 10%, Zn3 9%, Zn7 9% |
| down | 295 | −1.33 | 1.00 | 6.1 | Br14 34%, Br16 16%, Br51 11% |
| down | 296 | 3.32 | 0.00 | 20 | Zn1 13%, Zn5 9%, Zn7 9% |

E_defect − E_perfect = −1375.0023 − (−1354.0757) = −20.927 eV.

With the second sampling of k the same atoms gave this.

```
   1 F= -.13750139E+04 E0= -.13750139E+04  d E =-.141045E-17  mag=    55.9989
```

There the difference is −1375.0139 − (−1354.0778) = −20.936 eV. The error bar is √(0.010² + 0.002²), which is rounded to 0.01 eV.

Against the pure elements, with E_F = 0, E_f = −20.927 − (−26.193) + (−8.562) = −3.30 ± 0.01 eV. It becomes −3.30 − (−7.14) + (−2.58) = 1.26 eV when Br-rich and −3.30 − (−4.54) + (0.02) = 1.26 eV when Br-poor.

##### Charge −1

VASP printed this energy after each step of the relaxation, in eV, and then these last iterations.

```
   1 F= -.13656407E+04 E0= -.13656407E+04  d E =-.803255E-05  mag=    57.0000
   1 F= -.13691184E+04 E0= -.13691184E+04  d E =-.136912E+04  mag=    57.0001
   2 F= -.13700892E+04 E0= -.13700892E+04  d E =-.137009E+04  mag=    57.0000
   3 F= -.13705180E+04 E0= -.13705180E+04  d E =-.137052E+04  mag=    57.0003
   4 F= -.13706678E+04 E0= -.13706678E+04  d E =-.137067E+04  mag=    56.9999
   5 F= -.13707621E+04 E0= -.13707621E+04  d E =-.137076E+04  mag=    57.0000
   6 F= -.13708559E+04 E0= -.13708559E+04  d E =-.137086E+04  mag=    57.0000
   7 F= -.13707297E+04 E0= -.13707297E+04  d E =-.137073E+04  mag=    56.9999
   8 F= -.13709792E+04 E0= -.13709792E+04  d E =-.137098E+04  mag=    57.0000
   9 F= -.13710661E+04 E0= -.13710661E+04  d E =-.137107E+04  mag=    57.0000
  10 F= -.13711214E+04 E0= -.13711214E+04  d E =-.137112E+04  mag=    57.0000
  11 F= -.13711639E+04 E0= -.13711639E+04  d E =-.137116E+04  mag=    57.0000
  12 F= -.13712215E+04 E0= -.13712215E+04  d E =-.137122E+04  mag=    57.0000
  13 F= -.13712561E+04 E0= -.13712561E+04  d E =-.137126E+04  mag=    57.0000
  14 F= -.13712859E+04 E0= -.13712859E+04  d E =-.137129E+04  mag=    57.0000
  15 F= -.13713082E+04 E0= -.13713082E+04  d E =-.137131E+04  mag=    57.0000
  16 F= -.13713247E+04 E0= -.13713247E+04  d E =-.137132E+04  mag=    57.0000
  17 F= -.13713319E+04 E0= -.13713319E+04  d E =-.137133E+04  mag=    57.0000
  18 F= -.13713357E+04 E0= -.13713357E+04  d E =-.137134E+04  mag=    57.0000
  19 F= -.13713432E+04 E0= -.13713432E+04  d E =-.137134E+04  mag=    57.0000
  20 F= -.13712826E+04 E0= -.13712826E+04  d E =-.137128E+04  mag=    57.0000
  21 F= -.13713565E+04 E0= -.13713565E+04  d E =-.137136E+04  mag=    57.0000
  22 F= -.13713640E+04 E0= -.13713640E+04  d E =-.137136E+04  mag=    57.0000
  23 F= -.13713694E+04 E0= -.13713694E+04  d E =-.137137E+04  mag=    57.0000
  24 F= -.13713773E+04 E0= -.13713773E+04  d E =-.137138E+04  mag=    57.0000
  25 F= -.13713826E+04 E0= -.13713826E+04  d E =-.137138E+04  mag=    57.0000
  26 F= -.13713849E+04 E0= -.13713849E+04  d E =-.137138E+04  mag=    57.0000
  27 F= -.13713912E+04 E0= -.13713912E+04  d E =-.137139E+04  mag=    57.0000
  28 F= -.13713923E+04 E0= -.13713923E+04  d E =-.137139E+04  mag=    57.0000
  29 F= -.13713956E+04 E0= -.13713956E+04  d E =-.137140E+04  mag=    57.0000
  30 F= -.13713958E+04 E0= -.13713958E+04  d E =-.137140E+04  mag=    57.0000
  31 F= -.13713972E+04 E0= -.13713972E+04  d E =-.137140E+04  mag=    57.0000
  32 F= -.13714023E+04 E0= -.13714023E+04  d E =-.137140E+04  mag=    57.0000
  33 F= -.13714024E+04 E0= -.13714024E+04  d E =-.137140E+04  mag=    57.0000
  34 F= -.13714040E+04 E0= -.13714040E+04  d E =-.137140E+04  mag=    57.0000
  35 F= -.13714069E+04 E0= -.13714069E+04  d E =-.137141E+04  mag=    57.0000
  36 F= -.13714047E+04 E0= -.13714047E+04  d E =-.137140E+04  mag=    57.0000
  37 F= -.13714092E+04 E0= -.13714092E+04  d E =-.137141E+04  mag=    57.0000
  38 F= -.13714069E+04 E0= -.13714069E+04  d E =-.137141E+04  mag=    57.0000
  39 F= -.13714114E+04 E0= -.13714114E+04  d E =-.137141E+04  mag=    57.0000
  40 F= -.13714082E+04 E0= -.13714082E+04  d E =-.137141E+04  mag=    57.0000
  41 F= -.13714121E+04 E0= -.13714121E+04  d E =-.137141E+04  mag=    57.0000
  42 F= -.13714111E+04 E0= -.13714111E+04  d E =-.137141E+04  mag=    57.0000
   1 F= -.13714112E+04 E0= -.13714112E+04  d E =-.166855E-25  mag=    57.0000

       N       E                     dE             d eps       ncg     rms          rms(c)
DAV:   1    -0.137141118473E+04   -0.13714E+04   -0.11466E-04  1110   0.159E-01    0.189E-02
DAV:   2    -0.137141119502E+04   -0.10289E-04   -0.11812E-04  1050   0.877E-02    0.284E-02
DAV:   3    -0.137141120115E+04   -0.61327E-05   -0.71755E-05   885   0.524E-02    0.167E-02
DAV:   4    -0.137141120536E+04   -0.42013E-05   -0.46785E-05   885   0.637E-02
   1 F= -.13714112E+04 E0= -.13714112E+04  d E =-.166855E-25  mag=    57.0000

  free  energy   TOTEN  =     -1371.41120536 eV
  energy  without entropy=    -1371.41120536  energy(sigma->0) =    -1371.41120536
```

It has 1 electron more than the nominal charges would give. It started from the perfect crystal's positions, with the bonds round one or two ions bent to hold the extra charge, slightly shaken. In 44 steps F fell by 5.77 eV, E0 ended at −1371.4112 eV, and the largest force ended at 0.065 eV/Å. The cell's moment is 57.00 μB, against 56.00 without the defect. The relaxation and the second sampling of k took 156 min of wall time on 60 CPU cores.

Its atoms are Zn 1 to 7, Br 8 to 55, Ba 56 to 64 and Eu 65 to 72. These are the relaxed atoms nearest to the defect, and any others that moved far, with the moments that VASP found in their spheres.

| Atom | From the defect (Å) | Offset x, y, z (Å) | Moved (Å) | Moment (μB) |
|---|---|---|---|---|
| Ba56 (the defect's) | 0.00 | 0.00 0.00 0.00 | 0.97 | 0.00 |
| Br45 | 3.07 | −1.18 0.61 2.76 | 0.86 | 0.00 |
| Br18 | 3.08 | −1.95 −2.19 −0.96 | 0.46 | −0.02 |
| Br37 | 3.09 | 1.60 1.34 −2.28 | 1.07 | −0.02 |
| Br16 | 3.20 | −2.20 1.66 −1.63 | 0.29 | −0.02 |
| Br32 | 3.36 | 1.99 −2.44 −1.17 | 0.69 | −0.01 |
| Br19 | 3.49 | 2.91 −0.52 1.86 | 0.28 | 0.00 |
| Br48 | 3.81 | 0.12 −3.31 1.88 | 0.31 | 0.00 |
| Zn1 | 3.86 | 2.34 −2.82 1.23 | 0.16 | 0.00 |
| Br36 | 4.09 | 0.34 3.69 1.71 | 0.32 | 0.00 |
| Eu67 | 4.66 | −0.25 3.81 −2.67 | 0.15 | 6.66 |
| Ba57 | 4.67 | 1.58 1.64 4.08 | 0.38 | 0.00 |
| Eu70 | 4.76 | 3.72 −0.65 −2.89 | 0.26 | 6.66 |
| Eu66 | 4.82 | −3.97 −0.66 −2.65 | 0.08 | 6.66 |
| Ba64 | 5.02 | −2.36 −2.07 3.92 | 0.31 | 0.00 |
| Br30 | 5.80 | −1.93 5.42 −0.73 | 0.54 | 0.05 |
| Br51 | 5.86 | −0.05 2.43 −5.34 | 0.65 | −0.01 |
| Br49 | 6.26 | 1.56 −5.93 −1.26 | 0.71 | 0.05 |
| Br50 | 6.40 | −0.82 3.25 5.45 | 0.35 | −0.01 |
| Br28 | 6.66 | −2.19 −6.09 −1.56 | 0.47 | 0.00 |
| Zn3 | 7.42 | −0.12 7.40 −0.61 | 0.85 | 0.31 |

VASP's levels round the last filled one were these, in eV.

```
 spin component 1
 k-point     1 :       0.2300    0.2700    0.2920
  band No.  band energies     occupation
    347       0.9915      1.00000
    348       1.0091      1.00000
    349       1.0102      1.00000
    350       1.0156      1.00000
    351       1.0438      1.00000
    352       2.5277      1.00000
    353       4.0918      0.00000
    354       4.2635      0.00000
    355       4.3729      0.00000
    356       4.5160      0.00000
    357       4.5518      0.00000
    358       4.5872      0.00000
 spin component 2
 k-point     1 :       0.2300    0.2700    0.2920
  band No.  band energies     occupation
    290      -0.6457      1.00000
    291      -0.5838      1.00000
    292      -0.5443      1.00000
    293      -0.5277      1.00000
    294      -0.5061      1.00000
    295      -0.4738      1.00000
    296       3.6542      0.00000
    297       4.1859      0.00000
    298       4.3454      0.00000
    299       4.4727      0.00000
    300       4.6133      0.00000
    301       4.6496      0.00000
```

The mean potential at the atoms differs from the perfect cell's so that −0.121 eV is added to each, and the perfect cell's highest filled level, 0.772 eV, is taken away. The shares are from VASP's projections on the atoms.

| Spin | Band | Level (eV) | Filling | Atoms spanned | Largest shares |
|---|---|---|---|---|---|
| up | 348 | 0.12 | 1.00 | 1.4 | Eu65 83%, Eu66 5%, Eu68 5% |
| up | 349 | 0.12 | 1.00 | 1.7 | Eu68 74%, Eu65 14%, Eu67 9% |
| up | 350 | 0.12 | 1.00 | 2.3 | Eu68 47%, Eu65 47% |
| up | 351 | 0.15 | 1.00 | 2.2 | Eu65 52%, Eu68 42% |
| up | 352 | 1.64 | 1.00 | 3.4 | Zn3 49%, Br30 15%, Br49 15% |
| up | 353 | 3.20 | 0.00 | 14.9 | Zn5 20%, Zn7 9%, Zn1 6% |
| down | 295 | −1.37 | 1.00 | 12.2 | Br16 15%, Br14 15%, Br28 12% |
| down | 296 | 2.76 | 0.00 | 3.3 | Zn3 52%, Br30 12%, Br49 11% |

The extra carrier sits on Zn3, 7.4 Å away, so this state is a polaron at a distance from the defect, and a nearer ion might bind it more strongly.

VASP's potentials at the atoms were these, in eV.

```
       1 -43.9324       2 -43.5563       3 -42.3478       4 -43.4840       5 -43.7596
       6 -43.4585       7 -43.6612       8 -69.1521       9 -69.1802      10 -68.8399
      11 -68.9645      12 -68.9957      13 -69.2150      14 -68.4362      15 -68.5901
      16 -68.4981      17 -69.3709      18 -68.7534      19 -69.6457      20 -69.1985
      21 -69.1870      22 -68.8773      23 -68.7252      24 -69.0008      25 -69.2872
      26 -68.4585      27 -68.6571      28 -68.5560      29 -68.9112      30 -68.6054
      31 -69.2402      32 -69.6737      33 -68.5599      34 -68.9631      35 -68.7803
      36 -69.2800      37 -68.7008      38 -68.6484      39 -68.4536      40 -69.2674
      41 -68.9065      42 -69.5036      43 -69.1198      44 -69.1292      45 -68.6026
      46 -68.7988      47 -68.9015      48 -69.2513      49 -68.5674      50 -68.5392
      51 -68.4658      52 -69.1556      53 -68.8710      54 -69.2961      55 -69.0934
      56 -43.5681      57 -43.5830      58 -43.6957      59 -43.6276      60 -43.6448
      61 -43.5417      62 -43.6333      63 -43.5501      64 -43.4929      65 -45.1519
      66 -45.2212      67 -45.2040      68 -45.1498      69 -45.3384      70 -45.2705
      71 -45.3682      72 -45.3072
```

The point-charge model gives +0.214 eV for the images. Beyond 6.38 Å the 38 far atoms' potentials differ from the model's by −0.179 V, with a scatter of 0.263 V. So E_corr = 0.214 − (−1)(−0.179) = +0.035 eV.

E_defect − E_perfect = −1371.4112 − (−1354.0757) = −17.335 eV.

With the second sampling of k the same atoms gave this.

```
   1 F= -.13714287E+04 E0= -.13714287E+04  d E =-.762880E-39  mag=    56.9964
```

There the difference is −1371.4287 − (−1354.0778) = −17.351 eV. The error bar is √(0.015² + 0.263² + 0.007²), which is rounded to 0.27 eV.

Against the pure elements, with E_F = 0, E_f = −17.335 + (0.035) − (−26.193) + (−8.562) + (−1)(0.771) = −0.44 ± 0.27 eV. It becomes −0.44 − (−7.14) + (−2.58) = 4.12 eV when Br-rich and −0.44 − (−4.54) + (0.02) = 4.12 eV when Br-poor.

##### Its transition levels

Its lowest states cross where E_F = (−0.44 − (−3.30))/1 = 2.85 eV, from 0 to −1. This leaves out charge +1, for which no run reached a usable energy, and which could add a level or replace one.

#### The Eu vacancy, on site Eu1

##### Charge 0

VASP printed this energy after each step of the relaxation, in eV, and then these last iterations.

```
   1 F= -.13079046E+04 E0= -.13078935E+04  d E =-.221219E-01  mag=    47.0000
   1 F= -.13067745E+04 E0= -.13067639E+04  d E =-.130677E+04  mag=    47.0000
   2 F= -.13079609E+04 E0= -.13079496E+04  d E =-.130796E+04  mag=    47.0000
   3 F= -.13079903E+04 E0= -.13079786E+04  d E =-.130799E+04  mag=    47.0000
   4 F= -.13081583E+04 E0= -.13081467E+04  d E =-.130816E+04  mag=    47.0000
   1 F= -.13082232E+04 E0= -.13082114E+04  d E =-.234792E-01  mag=    47.0000
   1 F= -.13082210E+04 E0= -.13082098E+04  d E =-.223294E-01  mag=    47.0000
   1 F= -.13080608E+04 E0= -.13080487E+04  d E =-.130806E+04  mag=    47.0000
   2 F= -.13082247E+04 E0= -.13082129E+04  d E =-.130822E+04  mag=    47.0000
   1 F= -.13082999E+04 E0= -.13082880E+04  d E =-.238468E-01  mag=    47.0000

       N       E                     dE             d eps       ncg     rms          rms(c)
DAV:   1    -0.130831939390E+04   -0.13083E+04   -0.22375E-01  1830   0.761E-01    0.844E+00
DAV:   2    -0.130830192605E+04    0.17468E-01   -0.34758E-01  1290   0.251E+00    0.505E+00
DAV:   3    -0.130829974249E+04    0.21836E-02   -0.79544E-02  1110   0.130E+00    0.340E+00
DAV:   4    -0.130829983743E+04   -0.94944E-04   -0.21694E-02  1065   0.737E-01    0.307E+00
DAV:   5    -0.130829991114E+04   -0.73705E-04   -0.90067E-03   915   0.463E-01
   1 F= -.13082999E+04 E0= -.13082880E+04  d E =-.238468E-01  mag=    47.0000

  free  energy   TOTEN  =     -1308.29991114 eV
  energy  without entropy=    -1308.27606429  energy(sigma->0) =    -1308.28798771
```

It started from PET-MAD's structure, with the bonds round one or two ions bent to hold the extra charge, slightly shaken. In 10 steps F fell by 0.40 eV, E0 ended at −1308.2880 eV, and the largest force ended at 0.238 eV/Å. The relaxation hadn't ended, with about 0.12 eV still to gain, so the energy is an upper bound. The cell's moment is 47.00 μB, against 56.00 without the defect. The last 4 of those steps, a run of their own, took 205 min of wall time on 60 CPU cores.

Its atoms are Zn 1 to 8, Br 9 to 56, Ba 57 to 64 and Eu 65 to 71. These are the relaxed atoms nearest to the defect, and any others that moved far, with the moments that VASP found in their spheres.

| Atom | From the defect (Å) | Offset x, y, z (Å) | Moved (Å) | Moment (μB) |
|---|---|---|---|---|
| Br40 | 2.72 | 0.47 −1.44 −2.26 | 0.23 | 0.00 |
| Br33 | 2.98 | 2.50 0.92 1.32 | 0.12 | −0.02 |
| Br19 | 3.01 | −1.44 2.05 1.68 | 0.08 | −0.02 |
| Br11 | 3.23 | −2.24 1.29 −1.94 | 0.11 | −0.02 |
| Br29 | 3.36 | −2.34 −2.08 1.23 | 0.27 | −0.02 |
| Br36 | 3.47 | 1.71 2.26 −2.00 | 0.25 | −0.02 |
| Br50 | 3.54 | 1.59 −2.78 1.52 | 0.24 | −0.01 |
| Zn4 | 4.07 | −0.60 −3.31 2.29 | 0.05 | 0.00 |
| Br49 | 4.59 | 0.52 0.35 4.55 | 0.10 | 0.00 |
| Zn1 | 4.67 | 2.66 0.99 3.71 | 0.09 | 0.00 |
| Eu65 | 4.77 | −3.59 3.14 −0.08 | 0.19 | 6.41 |
| Ba62 | 4.78 | 2.95 −0.20 −3.76 | 0.21 | 0.00 |
| Zn2 | 4.79 | −0.56 4.16 2.31 | 0.12 | 0.00 |
| Eu69 | 4.88 | 3.67 3.21 −0.07 | 0.19 | 6.31 |
| Eu71 | 5.69 | 3.71 −4.32 0.00 | 0.01 | 6.48 |

VASP's levels round the last filled one were these, in eV.

```
 spin component 1
 k-point     1 :       0.2300    0.2700    0.2920
  band No.  band energies     occupation
    334      -0.1298      1.00000
    335       0.2241      0.99107
    336       0.2342      0.95091
    337       0.2393      0.90252
    338       0.2444      0.82406
    339       0.2537      0.60938
    340       0.2613      0.39604
    341       0.2640      0.32602
    342       3.7778      0.00000
    343       3.8839      0.00000
    344       3.9734      0.00000
    345       4.1489      0.00000
 spin component 2
 k-point     1 :       0.2300    0.2700    0.2920
  band No.  band energies     occupation
    287      -0.7924      1.00000
    288      -0.7251      1.00000
    289      -0.6181      1.00000
    290      -0.5012      1.00000
    291      -0.2644      1.00000
    292      -0.1292      1.00000
    293       3.9312      0.00000
    294       4.0795      0.00000
    295       4.1699      0.00000
    296       4.3788      0.00000
    297       4.4490      0.00000
    298       4.5097      0.00000
```

The mean potential at the atoms differs from the perfect cell's so that +0.301 eV is added to each, and the perfect cell's highest filled level, 0.772 eV, is taken away. The shares are from VASP's projections on the atoms.

| Spin | Band | Level (eV) | Filling | Atoms spanned | Largest shares |
|---|---|---|---|---|---|
| up | 339 | −0.22 | 0.61 | 2.8 | Eu67 54%, Eu71 21%, Eu70 10% |
| up | 340 | −0.21 | 0.40 | 2.8 | Eu69 56%, Eu66 15%, Eu65 11% |
| down | 292 | −0.60 | 1.00 | 1.7 | Br40 77%, Br11 9% |
| down | 293 | 3.46 | 0.00 | 13.9 | Zn8 21%, Zn6 11%, Br22 5% |

The orbital that holds the hole, or part of it, spans 5.2 atoms and lies near the valence band's edge, so the hole has gone to the band. From this start the defect doesn't localise that carrier, so this isn't counted as a charge state of its own. The carrier is taken as free, which leaves out any weaker binding.

##### Charge −2

VASP printed this energy after each step of the relaxation, in eV, and then these last iterations.

```
   1 F= -.13068651E+04 E0= -.13068651E+04  d E =-.169712E-13  mag=    49.0000
   1 F= -.13070995E+04 E0= -.13070995E+04  d E =-.130710E+04  mag=    49.0000
   2 F= -.13074234E+04 E0= -.13074234E+04  d E =-.130742E+04  mag=    49.0000
   3 F= -.13074496E+04 E0= -.13074496E+04  d E =-.130745E+04  mag=    49.0000
   4 F= -.13074871E+04 E0= -.13074871E+04  d E =-.130749E+04  mag=    49.0000
   5 F= -.13074887E+04 E0= -.13074887E+04  d E =-.130749E+04  mag=    49.0000
   6 F= -.13074924E+04 E0= -.13074924E+04  d E =-.130749E+04  mag=    49.0000
   7 F= -.13074874E+04 E0= -.13074874E+04  d E =-.130749E+04  mag=    49.0000
   8 F= -.13074954E+04 E0= -.13074954E+04  d E =-.130750E+04  mag=    49.0000
   9 F= -.13074939E+04 E0= -.13074939E+04  d E =-.130749E+04  mag=    49.0000
  10 F= -.13074991E+04 E0= -.13074991E+04  d E =-.130750E+04  mag=    49.0000
  11 F= -.13074925E+04 E0= -.13074925E+04  d E =-.130749E+04  mag=    49.0000
  12 F= -.13074989E+04 E0= -.13074989E+04  d E =-.130750E+04  mag=    49.0000
  13 F= -.13074963E+04 E0= -.13074963E+04  d E =-.130750E+04  mag=    49.0000
  14 F= -.13075013E+04 E0= -.13075013E+04  d E =-.130750E+04  mag=    49.0000
   1 F= -.13075014E+04 E0= -.13075014E+04  d E =-.503408E-19  mag=    49.0000

       N       E                     dE             d eps       ncg     rms          rms(c)
DAV:   1    -0.130750139119E+04   -0.13075E+04   -0.20259E-04  1040   0.179E-01    0.261E-02
DAV:   2    -0.130750141184E+04   -0.20647E-04   -0.23638E-04  1016   0.117E-01    0.279E-02
DAV:   3    -0.130750141949E+04   -0.76537E-05   -0.10055E-04   808   0.647E-02    0.184E-02
DAV:   4    -0.130750142463E+04   -0.51399E-05   -0.66005E-05   808   0.839E-02
   1 F= -.13075014E+04 E0= -.13075014E+04  d E =-.503408E-19  mag=    49.0000

  free  energy   TOTEN  =     -1307.50142463 eV
  energy  without entropy=    -1307.50142463  energy(sigma->0) =    -1307.50142463
```

At this charge every ion could keep its nominal one. It started from the perfect crystal's positions, slightly shaken. In 16 steps F fell by 0.64 eV, E0 ended at −1307.5014 eV, and the largest force ended at 0.041 eV/Å. The cell's moment is 49.00 μB, against 56.00 without the defect. The relaxation and the second sampling of k took 153 min of wall time on 16 CPU cores.

Its atoms are Zn 1 to 8, Br 9 to 56, Ba 57 to 64 and Eu 65 to 71. These are the relaxed atoms nearest to the defect, and any others that moved far, with the moments that VASP found in their spheres.

| Atom | From the defect (Å) | Offset x, y, z (Å) | Moved (Å) | Moment (μB) |
|---|---|---|---|---|
| Br40 | 2.76 | 0.55 −1.53 −2.23 | 0.16 | 0.00 |
| Br33 | 2.89 | 2.46 0.84 1.28 | 0.18 | −0.01 |
| Br19 | 2.92 | −1.35 2.00 1.64 | 0.16 | −0.01 |
| Br29 | 3.20 | −2.26 −1.95 1.17 | 0.11 | −0.01 |
| Br11 | 3.26 | −2.23 1.27 −2.01 | 0.16 | −0.01 |
| Br36 | 3.53 | 1.73 2.28 −2.07 | 0.32 | −0.01 |
| Br50 | 3.57 | 1.56 −2.79 1.57 | 0.28 | −0.01 |
| Zn4 | 4.05 | −0.65 −3.29 2.28 | 0.04 | 0.00 |
| Zn1 | 4.60 | 2.67 0.94 3.62 | 0.18 | 0.00 |
| Br49 | 4.60 | 0.53 0.34 4.56 | 0.11 | 0.00 |
| Zn2 | 4.74 | −0.57 4.13 2.25 | 0.17 | 0.00 |
| Ba62 | 4.79 | 2.98 −0.19 −3.74 | 0.20 | 0.00 |
| Eu65 | 4.80 | −3.59 3.18 −0.07 | 0.16 | 6.66 |
| Eu69 | 4.92 | 3.73 3.22 −0.01 | 0.13 | 6.66 |

VASP's levels round the last filled one were these, in eV.

```
 spin component 1
 k-point     1 :       0.2300    0.2700    0.2920
  band No.  band energies     occupation
    336       0.6610      1.00000
    337       0.6656      1.00000
    338       0.6685      1.00000
    339       0.6808      1.00000
    340       0.6990      1.00000
    341       0.7121      1.00000
    342       3.8419      0.00000
    343       4.0623      0.00000
    344       4.0882      0.00000
    345       4.2761      0.00000
    346       4.3340      0.00000
    347       4.4327      0.00000
 spin component 2
 k-point     1 :       0.2300    0.2700    0.2920
  band No.  band energies     occupation
    287      -0.7840      1.00000
    288      -0.7288      1.00000
    289      -0.6550      1.00000
    290      -0.5674      1.00000
    291      -0.3891      1.00000
    292      -0.2355      1.00000
    293       3.9489      0.00000
    294       4.1606      0.00000
    295       4.1933      0.00000
    296       4.3575      0.00000
    297       4.4534      0.00000
    298       4.5253      0.00000
```

The mean potential at the atoms differs from the perfect cell's so that +0.114 eV is added to each, and the perfect cell's highest filled level, 0.772 eV, is taken away. The shares are from VASP's projections on the atoms.

| Spin | Band | Level (eV) | Filling | Atoms spanned | Largest shares |
|---|---|---|---|---|---|
| up | 341 | 0.05 | 1.00 | 1.1 | Eu69 96% |
| up | 342 | 3.18 | 0.00 | 15.9 | Zn8 18%, Zn6 11%, Eu70 5% |
| down | 292 | −0.89 | 1.00 | 1.8 | Br40 73%, Br11 10%, Br51 3% |
| down | 293 | 3.29 | 0.00 | 15 | Zn8 20%, Zn6 11%, Br22 5% |

VASP's potentials at the atoms were these, in eV.

```
       1 -43.5374       2 -43.7131       3 -43.8305       4 -43.5305       5 -43.8229
       6 -43.9698       7 -43.8084       8 -43.9866       9 -69.5201      10 -69.4071
      11 -68.4777      12 -69.1373      13 -69.3316      14 -69.5036      15 -68.7938
      16 -68.8036      17 -69.3674      18 -69.0949      19 -68.9383      20 -69.3082
      21 -69.5676      22 -69.3785      23 -69.1618      24 -69.1340      25 -69.3368
      26 -69.5353      27 -68.7002      28 -68.8311      29 -68.7661      30 -69.2516
      31 -69.3921      32 -69.4560      33 -68.8186      34 -69.1069      35 -69.0854
      36 -68.5341      37 -69.2694      38 -69.4247      39 -68.7257      40 -67.7972
      41 -69.4662      42 -69.2473      43 -69.6598      44 -69.3861      45 -69.5393
      46 -69.3162      47 -69.1431      48 -69.1825      49 -69.0787      50 -68.8592
      51 -68.7990      52 -68.7934      53 -69.4966      54 -69.1757      55 -69.6783
      56 -69.4001      57 -43.8987      58 -43.7674      59 -43.8252      60 -43.9205
      61 -43.6771      62 -43.6067      63 -43.7097      64 -43.8643      65 -45.4780
      66 -45.6699      67 -45.5247      68 -45.7080      69 -45.4797      70 -45.7285
      71 -45.5874
```

The point-charge model gives +0.857 eV for the images. Beyond 6.38 Å the 37 far atoms' potentials differ from the model's by +0.094 V, with a scatter of 0.040 V. So E_corr = 0.857 − (−2)(0.094) = +1.046 eV.

E_defect − E_perfect = −1307.5014 − (−1354.0757) = 46.574 eV.

With the second sampling of k the same atoms gave this.

```
   1 F= -.13075049E+04 E0= -.13075049E+04  d E =-.383451E-17  mag=    49.0000
```

There the difference is −1307.5049 − (−1354.0778) = 46.573 eV. The error bar is √(0.001² + 0.079² + 0.003²), which is rounded to 0.08 eV.

Against the pure elements, with E_F = 0, E_f = 46.574 + (1.046) + (−38.540) + (−2)(0.771) = 7.54 ± 0.08 eV. It becomes 7.54 + (−6.72) = 0.82 eV when Br-rich and 7.54 + (−4.12) = 3.42 eV when Br-poor.

#### The Eu interstitial, from void 6

##### Charge +2, from void 1

VASP printed this energy after each step of the relaxation, in eV, and then these last iterations.

```
   1 F= -.13951883E+04 E0= -.13951802E+04  d E =-.161947E-01  mag=    63.0000
   1 F= -.13962368E+04 E0= -.13962319E+04  d E =-.139624E+04  mag=    63.0000
   1 F= -.13970101E+04 E0= -.13970101E+04  d E =-.159433E-10  mag=    63.0000
   1 F= -.13976575E+04 E0= -.13976575E+04  d E =-.106941E-25  mag=    63.0000
   1 F= -.13980719E+04 E0= -.13980719E+04  d E =-.254061E-15  mag=    63.0000
   1 F= -.13982621E+04 E0= -.13982621E+04  d E =-.603254E-22  mag=    63.0000
   1 F= -.13983628E+04 E0= -.13983628E+04  d E =-.748289E-24  mag=    63.0000
   1 F= -.13984620E+04 E0= -.13984620E+04  d E =-.148702E-21  mag=    63.0000
   1 F= -.13985254E+04 E0= -.13985254E+04  d E =-.155620E-14  mag=    63.0000
   1 F= -.13985962E+04 E0= -.13985962E+04  d E =-.172146E-14  mag=    63.0000
   1 F= -.13985810E+04 E0= -.13985810E+04  d E =-.256153E-11  mag=    63.0000
   1 F= -.13986942E+04 E0= -.13986942E+04  d E =-.772640E-21  mag=    63.0000
   1 F= -.13987434E+04 E0= -.13987434E+04  d E =-.440265E-21  mag=    63.0000
   1 F= -.13987701E+04 E0= -.13987701E+04  d E =-.645731E-19  mag=    63.0000
   1 F= -.13987823E+04 E0= -.13987823E+04  d E =-.920312E-23  mag=    63.0000
   1 F= -.13987833E+04 E0= -.13987833E+04  d E =-.393257E-11  mag=    63.0000
   1 F= -.13987964E+04 E0= -.13987964E+04  d E =-.395782E-23  mag=    63.0000
   1 F= -.13987398E+04 E0= -.13987398E+04  d E =-.177526E-22  mag=    63.0000
   1 F= -.13988021E+04 E0= -.13988021E+04  d E =-.646635E-32  mag=    63.0000
   1 F= -.13988051E+04 E0= -.13988051E+04  d E =-.520311E-12  mag=    63.0000
   1 F= -.13987948E+04 E0= -.13987948E+04  d E =-.978662E-23  mag=    63.0000
   1 F= -.13988006E+04 E0= -.13988006E+04  d E =-.939120E-21  mag=    63.0000
   1 F= -.13982082E+04 E0= -.13982082E+04  d E =-.113486E-13  mag=    63.0000
   1 F= -.13988048E+04 E0= -.13988048E+04  d E =-.211670E-16  mag=    63.0000

       N       E                     dE             d eps       ncg     rms          rms(c)
DAV:   1    -0.139880462523E+04   -0.13988E+04   -0.74299E-03  2355   0.261E-01    0.185E-01
DAV:   2    -0.139880473832E+04   -0.11309E-03   -0.11665E-03  1575   0.112E-01    0.218E-01
DAV:   3    -0.139880474770E+04   -0.93824E-05   -0.99745E-05  1020   0.954E-02    0.220E-01
DAV:   4    -0.139880475580E+04   -0.80994E-05   -0.76700E-05  1020   0.990E-02
   1 F= -.13988048E+04 E0= -.13988048E+04  d E =-.211670E-16  mag=    63.0000

  free  energy   TOTEN  =     -1398.80475580 eV
  energy  without entropy=    -1398.80475580  energy(sigma->0) =    -1398.80475580
```

At this charge every ion could keep its nominal one. It started from PET-OMat's structure, slightly shaken. In 24 steps F fell by 3.62 eV, E0 ended at −1398.8048 eV, and the largest force ended at 0.039 eV/Å. The cell's moment is 63.00 μB, against 56.00 without the defect. The relaxation and the second sampling of k took 181 min of wall time on 60 CPU cores.

Its atoms are Zn 1 to 8, Br 9 to 56, Ba 57 to 64 and Eu 65 to 73. These are the relaxed atoms nearest to the defect, and any others that moved far, with the moments that VASP found in their spheres.

| Atom | From the defect (Å) | Offset x, y, z (Å) | Moved (Å) | Moment (μB) |
|---|---|---|---|---|
| Eu73 (the defect's) | 0.00 | 0.00 0.00 0.00 |  | 6.66 |
| Br17 | 2.95 | −1.62 1.92 1.55 | 0.37 | −0.03 |
| Br52 | 3.03 | 1.22 2.17 −1.73 | 0.12 | −0.02 |
| Br36 | 3.03 | 2.17 −1.60 −1.38 | 0.26 | −0.02 |
| Br19 | 3.03 | −0.35 −1.68 2.50 | 0.48 | −0.02 |
| Br11 | 3.07 | −1.53 −2.47 −0.99 | 0.21 | −0.02 |
| Br38 | 3.08 | 2.18 1.13 1.85 | 0.25 | −0.02 |
| Br15 | 3.12 | −2.24 0.88 −1.98 | 0.43 | −0.02 |
| Zn2 | 3.89 | 1.29 −0.28 3.66 | 1.57 | 0.00 |
| Ba61 | 3.92 | 0.12 −0.31 −3.91 | 0.74 | 0.00 |
| Eu66 | 3.92 | −3.90 0.05 0.39 | 1.01 | 6.66 |
| Eu67 | 4.05 | 0.63 3.95 0.65 | 0.20 | 6.66 |
| Eu65 | 4.20 | 0.46 −4.12 0.73 | 0.33 | 6.66 |
| Eu70 | 4.62 | 4.54 −0.58 0.58 | 0.17 | 6.66 |
| Br9 | 5.31 | −4.21 −2.65 1.86 | 0.38 | −0.02 |
| Br20 | 5.95 | 3.57 −0.62 4.72 | 0.57 | 0.00 |
| Zn1 | 6.14 | 3.25 −3.05 4.22 | 0.36 | 0.00 |
| Br14 | 6.23 | −5.52 1.39 2.53 | 0.53 | −0.02 |
| Br28 | 6.25 | −5.83 1.85 −1.29 | 0.67 | −0.02 |
| Br27 | 7.00 | −2.36 −6.40 −1.56 | 0.31 | −0.01 |
| Br16 | 8.46 | −6.16 −5.61 −1.49 | 0.36 | −0.01 |

These pairs are much closer than any of their kind in the perfect crystal: Ba–Eu at 3.92 Å, Eu–Eu at 3.92 Å, Eu–Eu at 4.05 Å and Eu–Eu at 4.20 Å.

VASP's levels round the last filled one were these, in eV.

```
 spin component 1
 k-point     1 :       0.2300    0.2700    0.2920
  band No.  band energies     occupation
    358       0.9404      1.00000
    359       0.9434      1.00000
    360       0.9492      1.00000
    361       0.9625      1.00000
    362       0.9699      1.00000
    363       1.0026      1.00000
    364       3.7496      0.00000
    365       4.0719      0.00000
    366       4.1669      0.00000
    367       4.2589      0.00000
    368       4.4265      0.00000
    369       4.5258      0.00000
 spin component 2
 k-point     1 :       0.2300    0.2700    0.2920
  band No.  band energies     occupation
    295      -0.6607      1.00000
    296      -0.6520      1.00000
    297      -0.6066      1.00000
    298      -0.5826      1.00000
    299      -0.5362      1.00000
    300      -0.4741      1.00000
    301       3.8177      0.00000
    302       4.3441      0.00000
    303       4.4191      0.00000
    304       4.5166      0.00000
    305       4.5790      0.00000
    306       4.6734      0.00000
```

The mean potential at the atoms differs from the perfect cell's so that −0.099 eV is added to each, and the perfect cell's highest filled level, 0.772 eV, is taken away. The shares are from VASP's projections on the atoms.

| Spin | Band | Level (eV) | Filling | Atoms spanned | Largest shares |
|---|---|---|---|---|---|
| up | 363 | 0.13 | 1.00 | 1.1 | Eu72 96% |
| up | 364 | 2.88 | 0.00 | 5.2 | Zn2 40%, Br20 10%, Br19 8% |
| down | 300 | −1.34 | 1.00 | 9 | Br27 23%, Br29 15%, Br54 12% |
| down | 301 | 2.95 | 0.00 | 4.1 | Zn2 45%, Br20 11%, Br19 10% |

VASP's potentials at the atoms were these, in eV.

```
       1 -43.6498       2 -43.9803       3 -43.3421       4 -43.4767       5 -43.3112
       6 -43.5643       7 -43.3822       8 -43.4672       9 -69.1937      10 -69.1191
      11 -68.7817      12 -69.0015      13 -68.8715      14 -69.1405      15 -68.8571
      16 -68.4146      17 -68.5068      18 -69.0822      19 -69.4048      20 -69.7887
      21 -69.0756      22 -68.9797      23 -68.6892      24 -68.7210      25 -69.0194
      26 -69.2272      27 -68.4527      28 -69.0555      29 -69.0566      30 -68.8966
      31 -69.1815      32 -68.9939      33 -69.3530      34 -68.9303      35 -68.8216
      36 -68.9614      37 -68.8858      38 -69.6661      39 -68.4158      40 -68.3922
      41 -69.0834      42 -68.7104      43 -69.3126      44 -69.0606      45 -69.1057
      46 -69.1807      47 -68.6724      48 -68.7921      49 -68.9982      50 -69.1454
      51 -68.4564      52 -68.8705      53 -69.0414      54 -68.9103      55 -69.1666
      56 -68.9174      57 -43.5406      58 -43.6106      59 -43.3982      60 -43.5736
      61 -43.7093      62 -43.3366      63 -43.2835      64 -43.4864      65 -45.2997
      66 -45.4743      67 -45.3317      68 -45.2642      69 -45.3244      70 -45.3330
      71 -45.3409      72 -45.1725      73 -45.2888
```

The point-charge model gives +0.857 eV for the images. Beyond 6.38 Å the 38 far atoms' potentials differ from the model's by −0.028 V, with a scatter of 0.087 V. So E_corr = 0.857 − (+2)(−0.028) = +0.914 eV.

E_defect − E_perfect = −1398.8048 − (−1354.0757) = −44.729 eV.

With the second sampling of k the same atoms gave this.

```
   1 F= -.13987972E+04 E0= -.13987972E+04  d E =-.950532E-19  mag=    62.9990
```

There the difference is −1398.7972 − (−1354.0778) = −44.719 eV. The error bar is √(0.010² + 0.175² + 0.003²), which is rounded to 0.18 eV.

Against the pure elements, with E_F = 0, E_f = −44.729 + (0.914) − (−38.540) + (+2)(0.771) = −3.73 ± 0.18 eV. It becomes −3.73 − (−6.72) = 2.99 eV when Br-rich and −3.73 − (−4.12) = 0.38 eV when Br-poor.

##### Charge +1, from the atoms of charge +2

VASP printed this energy after each step of the relaxation, in eV, and then these last iterations.

```
   1 F= -.13949352E+04 E0= -.13949352E+04  d E =-.471894E-12  mag=    64.0000
   1 F= -.13954215E+04 E0= -.13954215E+04  d E =-.139542E+04  mag=    64.0000
   2 F= -.13956894E+04 E0= -.13956894E+04  d E =-.139569E+04  mag=    64.0000
   3 F= -.13958592E+04 E0= -.13958592E+04  d E =-.139586E+04  mag=    64.0000
   4 F= -.13959294E+04 E0= -.13959294E+04  d E =-.139593E+04  mag=    64.0000
   5 F= -.13959625E+04 E0= -.13959625E+04  d E =-.139596E+04  mag=    64.0000
   6 F= -.13960049E+04 E0= -.13960049E+04  d E =-.139600E+04  mag=    64.0000
   7 F= -.13960303E+04 E0= -.13960303E+04  d E =-.139603E+04  mag=    64.0000
   8 F= -.13960377E+04 E0= -.13960377E+04  d E =-.139604E+04  mag=    64.0000
   9 F= -.13960391E+04 E0= -.13960391E+04  d E =-.139604E+04  mag=    64.0000
  10 F= -.13960440E+04 E0= -.13960440E+04  d E =-.139604E+04  mag=    64.0000
  11 F= -.13960460E+04 E0= -.13960460E+04  d E =-.139605E+04  mag=    64.0000
  12 F= -.13960469E+04 E0= -.13960469E+04  d E =-.139605E+04  mag=    64.0000
  13 F= -.13960473E+04 E0= -.13960473E+04  d E =-.139605E+04  mag=    64.0000
  14 F= -.13960480E+04 E0= -.13960480E+04  d E =-.139605E+04  mag=    64.0000
  15 F= -.13960450E+04 E0= -.13960450E+04  d E =-.139605E+04  mag=    64.0000
  16 F= -.13960462E+04 E0= -.13960462E+04  d E =-.139605E+04  mag=    64.0000
  17 F= -.13960450E+04 E0= -.13960450E+04  d E =-.139604E+04  mag=    64.0000
   1 F= -.13960451E+04 E0= -.13960451E+04  d E =-.499047E-32  mag=    64.0000

       N       E                     dE             d eps       ncg     rms          rms(c)
DAV:   1    -0.139604501510E+04   -0.13960E+04   -0.27711E-04  1155   0.209E-01    0.387E-02
DAV:   2    -0.139604505698E+04   -0.41874E-04   -0.49098E-04  1230   0.102E-01    0.504E-02
DAV:   3    -0.139604506020E+04   -0.32195E-05   -0.77644E-05   930   0.797E-02    0.355E-02
DAV:   4    -0.139604505912E+04    0.10740E-05   -0.43889E-05   915   0.631E-02
   1 F= -.13960451E+04 E0= -.13960451E+04  d E =-.499047E-32  mag=    64.0000

  free  energy   TOTEN  =     -1396.04505912 eV
  energy  without entropy=    -1396.04505912  energy(sigma->0) =    -1396.04505912
```

It has 1 electron more than the nominal charges would give. It started from an earlier relaxed structure of charge +2, whose atoms had ended in other places. In 19 steps F fell by 1.11 eV, E0 ended at −1396.0451 eV, and the largest force ended at 0.105 eV/Å. The cell's moment is 64.00 μB, against 56.00 without the defect. The relaxation and the second sampling of k took 41 min of wall time on 60 CPU cores.

Its atoms are Zn 1 to 8, Br 9 to 56, Ba 57 to 64 and Eu 65 to 73. These are the relaxed atoms nearest to the defect, and any others that moved far, with the moments that VASP found in their spheres.

| Atom | From the defect (Å) | Offset x, y, z (Å) | Moved (Å) | Moment (μB) |
|---|---|---|---|---|
| Eu73 (the defect's) | 0.00 | 0.00 0.00 0.00 |  | 6.66 |
| Br17 | 2.97 | −1.65 1.97 1.49 | 0.39 | −0.03 |
| Br19 | 3.00 | −0.70 −1.73 2.35 | 0.16 | 0.01 |
| Br36 | 3.04 | 2.19 −1.56 −1.43 | 0.28 | −0.02 |
| Br38 | 3.04 | 2.15 1.05 1.88 | 0.24 | 0.01 |
| Br52 | 3.05 | 1.19 2.19 −1.76 | 0.13 | −0.02 |
| Br11 | 3.11 | −1.46 −2.47 −1.21 | 0.17 | −0.02 |
| Br15 | 3.14 | −2.26 0.90 −1.98 | 0.41 | −0.02 |
| Zn2 | 3.88 | 1.28 −0.72 3.59 | 1.83 | 0.25 |
| Ba61 | 3.88 | 0.15 −0.29 −3.87 | 0.68 | 0.00 |
| Eu66 | 3.91 | −3.89 0.03 0.39 | 0.96 | 6.66 |
| Eu67 | 4.04 | 0.66 3.93 0.64 | 0.14 | 6.66 |
| Eu65 | 4.15 | 0.45 −4.06 0.69 | 0.31 | 6.66 |
| Eu70 | 4.57 | 4.49 −0.57 0.60 | 0.12 | 6.66 |
| Br33 | 4.76 | 3.18 −3.08 1.74 | 0.34 | 0.03 |
| Br9 | 5.35 | −4.26 −2.66 1.84 | 0.32 | −0.02 |
| Zn1 | 5.77 | 3.01 −2.54 4.21 | 0.44 | 0.09 |
| Br14 | 6.22 | −5.52 1.39 2.50 | 0.53 | −0.02 |
| Br28 | 6.24 | −5.82 1.85 −1.30 | 0.71 | −0.02 |
| Br18 | 8.06 | 4.66 −4.15 5.10 | 0.35 | 0.00 |
| Br22 | 8.27 | −2.62 6.25 −4.73 | 0.32 | 0.00 |
| Br16 | 8.46 | −6.15 −5.61 −1.48 | 0.41 | −0.01 |

These pairs are much closer than any of their kind in the perfect crystal: Zn–Zn at 2.59 Å, Ba–Eu at 3.88 Å, Eu–Eu at 3.91 Å and Eu–Eu at 4.04 Å.

VASP's levels round the last filled one were these, in eV.

```
 spin component 1
 k-point     1 :       0.2300    0.2700    0.2920
  band No.  band energies     occupation
    359       0.8709      1.00000
    360       0.8757      1.00000
    361       0.8810      1.00000
    362       0.8983      1.00000
    363       0.9125      1.00000
    364       1.8804      1.00000
    365       3.9916      0.00000
    366       4.0911      0.00000
    367       4.2278      0.00000
    368       4.4039      0.00000
    369       4.4992      0.00000
    370       4.5379      0.00000
 spin component 2
 k-point     1 :       0.2300    0.2700    0.2920
  band No.  band energies     occupation
    295      -0.6879      1.00000
    296      -0.6727      1.00000
    297      -0.6081      1.00000
    298      -0.5816      1.00000
    299      -0.5280      1.00000
    300      -0.5015      1.00000
    301       2.8642      0.00000
    302       4.3063      0.00000
    303       4.3871      0.00000
    304       4.4958      0.00000
    305       4.6023      0.00000
    306       4.6898      0.00000
```

The mean potential at the atoms differs from the perfect cell's so that −0.114 eV is added to each, and the perfect cell's highest filled level, 0.772 eV, is taken away. The shares are from VASP's projections on the atoms.

| Spin | Band | Level (eV) | Filling | Atoms spanned | Largest shares |
|---|---|---|---|---|---|
| up | 364 | 0.99 | 1.00 | 5.8 | Zn2 34%, Zn1 14%, Br20 13% |
| up | 365 | 3.11 | 0.00 | 5.5 | Eu73 35%, Eu66 17%, Ba61 17% |
| down | 300 | −1.39 | 1.00 | 11.6 | Br18 17%, Br27 13%, Br16 11% |
| down | 301 | 1.98 | 0.00 | 5.4 | Zn2 36%, Zn1 16%, Br20 11% |

VASP's potentials at the atoms were these, in eV.

```
       1 -43.2164       2 -43.0720       3 -43.4317       4 -43.5588       5 -43.4069
       6 -43.5965       7 -43.4643       8 -43.5598       9 -69.2627      10 -69.0936
      11 -68.7197      12 -68.9924      13 -68.9229      14 -69.2290      15 -68.8712
      16 -68.4540      17 -68.5018      18 -68.6483      19 -69.1180      20 -68.9281
      21 -69.1672      22 -69.0728      23 -68.7924      24 -68.8001      25 -69.0820
      26 -69.2488      27 -68.4527      28 -69.0627      29 -69.1293      30 -68.9332
      31 -69.2608      32 -69.0546      33 -69.0481      34 -69.0108      35 -68.8309
      36 -69.0139      37 -68.9462      38 -69.3405      39 -68.4240      40 -68.4741
      41 -69.1268      42 -68.7997      43 -69.3390      44 -69.1298      45 -69.2173
      46 -68.8937      47 -68.7410      48 -68.8634      49 -68.8293      50 -69.1791
      51 -68.4894      52 -68.9329      53 -69.0978      54 -68.9682      55 -69.2563
      56 -69.0007      57 -43.4519      58 -43.4636      59 -43.4108      60 -43.6549
      61 -43.6719      62 -43.4387      63 -43.3974      64 -43.4645      65 -45.3146
      66 -45.5248      67 -45.4197      68 -45.3393      69 -45.4041      70 -45.2970
      71 -45.3683      72 -45.2674      73 -45.3158
```

The point-charge model gives +0.214 eV for the images. Beyond 6.38 Å the 39 far atoms' potentials differ from the model's by −0.065 V, with a scatter of 0.063 V. So E_corr = 0.214 − (+1)(−0.065) = +0.279 eV.

E_defect − E_perfect = −1396.0451 − (−1354.0757) = −41.969 eV.

With the second sampling of k the same atoms gave this.

```
   1 F= -.13960421E+04 E0= -.13960421E+04  d E =-.253119E-11  mag=    63.9994
```

There the difference is −1396.0421 − (−1354.0778) = −41.964 eV. The error bar is √(0.005² + 0.063² + 0.009²), which is rounded to 0.07 eV.

Against the pure elements, with E_F = 0, E_f = −41.969 + (0.279) − (−38.540) + (+1)(0.771) = −2.38 ± 0.07 eV. It becomes −2.38 − (−6.72) = 4.34 eV when Br-rich and −2.38 − (−4.12) = 1.74 eV when Br-poor.

##### Charge +1, another start

VASP printed this energy after each step of the relaxation, in eV, and then these last iterations.

```
   1 F= -.13939804E+04 E0= -.13939804E+04  d E =-.244012E-12  mag=    63.9998
   1 F= -.13948287E+04 E0= -.13948287E+04  d E =-.139483E+04  mag=    64.0000
   2 F= -.13952561E+04 E0= -.13952561E+04  d E =-.139526E+04  mag=    64.0000
   3 F= -.13953734E+04 E0= -.13953734E+04  d E =-.139537E+04  mag=    64.0000
   4 F= -.13954976E+04 E0= -.13954976E+04  d E =-.139550E+04  mag=    64.0000
   5 F= -.13955423E+04 E0= -.13955423E+04  d E =-.139554E+04  mag=    64.0000
   6 F= -.13955906E+04 E0= -.13955906E+04  d E =-.139559E+04  mag=    64.0000
   7 F= -.13956235E+04 E0= -.13956235E+04  d E =-.139562E+04  mag=    64.0000
   8 F= -.13956456E+04 E0= -.13956456E+04  d E =-.139565E+04  mag=    64.0000
   9 F= -.13956638E+04 E0= -.13956638E+04  d E =-.139566E+04  mag=    64.0000
  10 F= -.13956761E+04 E0= -.13956761E+04  d E =-.139568E+04  mag=    64.0000
  11 F= -.13956863E+04 E0= -.13956863E+04  d E =-.139569E+04  mag=    64.0000
  12 F= -.13956892E+04 E0= -.13956892E+04  d E =-.139569E+04  mag=    64.0000
  13 F= -.13956928E+04 E0= -.13956928E+04  d E =-.139569E+04  mag=    64.0000
  14 F= -.13956994E+04 E0= -.13956994E+04  d E =-.139570E+04  mag=    64.0000
  15 F= -.13956991E+04 E0= -.13956991E+04  d E =-.139570E+04  mag=    64.0000
  16 F= -.13957017E+04 E0= -.13957017E+04  d E =-.139570E+04  mag=    64.0000
   1 F= -.13957018E+04 E0= -.13957018E+04  d E =-.100113E-29  mag=    64.0000
   1 F= -.13957017E+04 E0= -.13957017E+04  d E =-.232188E-19  mag=    63.9999
   1 F= -.13957047E+04 E0= -.13957047E+04  d E =-.139570E+04  mag=    64.0000
   2 F= -.13957165E+04 E0= -.13957165E+04  d E =-.139572E+04  mag=    64.0000
   3 F= -.13957182E+04 E0= -.13957182E+04  d E =-.139572E+04  mag=    64.0000
   4 F= -.13957191E+04 E0= -.13957191E+04  d E =-.139572E+04  mag=    64.0000
   5 F= -.13957154E+04 E0= -.13957154E+04  d E =-.139572E+04  mag=    64.0000
   6 F= -.13957172E+04 E0= -.13957172E+04  d E =-.139572E+04  mag=    64.0000
   7 F= -.13957114E+04 E0= -.13957114E+04  d E =-.139571E+04  mag=    64.0000
   8 F= -.13957174E+04 E0= -.13957174E+04  d E =-.139572E+04  mag=    64.0000
   9 F= -.13957093E+04 E0= -.13957093E+04  d E =-.139571E+04  mag=    64.0000
  10 F= -.13957247E+04 E0= -.13957247E+04  d E =-.139572E+04  mag=    64.0000
  11 F= -.13957199E+04 E0= -.13957199E+04  d E =-.139572E+04  mag=    64.0000
  12 F= -.13957272E+04 E0= -.13957272E+04  d E =-.139573E+04  mag=    64.0000
  13 F= -.13957263E+04 E0= -.13957263E+04  d E =-.139573E+04  mag=    64.0000
  14 F= -.13957276E+04 E0= -.13957276E+04  d E =-.139573E+04  mag=    64.0000
  15 F= -.13957223E+04 E0= -.13957223E+04  d E =-.139572E+04  mag=    64.0000
  16 F= -.13957291E+04 E0= -.13957291E+04  d E =-.139573E+04  mag=    64.0000
  17 F= -.13957295E+04 E0= -.13957295E+04  d E =-.139573E+04  mag=    64.0000
   1 F= -.13957296E+04 E0= -.13957296E+04  d E =-.473912E-34  mag=    64.0000

       N       E                     dE             d eps       ncg     rms          rms(c)
DAV:   1    -0.139572962377E+04   -0.13957E+04   -0.14568E-04  1095   0.181E-01    0.413E-02
DAV:   2    -0.139572963791E+04   -0.14138E-04   -0.15961E-04  1020   0.930E-02    0.347E-02
DAV:   3    -0.139572964584E+04   -0.79336E-05   -0.94712E-05   885   0.608E-02    0.199E-02
DAV:   4    -0.139572964969E+04   -0.38480E-05   -0.56404E-05   885   0.703E-02
   1 F= -.13957296E+04 E0= -.13957296E+04  d E =-.473912E-34  mag=    64.0000

  free  energy   TOTEN  =     -1395.72964969 eV
  energy  without entropy=    -1395.72964969  energy(sigma->0) =    -1395.72964969
```

It has 1 electron more than the nominal charges would give. It started from PET-MAD's structure, with the bonds round one or two ions bent to hold the extra charge, slightly shaken. In 37 steps F fell by 1.75 eV, E0 ended at −1395.7296 eV, and the largest force ended at 0.082 eV/Å. The cell's moment is 64.00 μB, against 56.00 without the defect. The last 19 of those steps, a run of their own, and the second sampling of k took 35 min of wall time on 60 CPU cores.

Its atoms are Zn 1 to 8, Br 9 to 56, Ba 57 to 64 and Eu 65 to 73. These are the relaxed atoms nearest to the defect, and any others that moved far, with the moments that VASP found in their spheres.

| Atom | From the defect (Å) | Offset x, y, z (Å) | Moved (Å) | Moment (μB) |
|---|---|---|---|---|
| Eu73 (the defect's) | 0.00 | 0.00 0.00 0.00 |  | 6.72 |
| Br38 | 2.91 | −0.67 −0.50 −2.79 | 1.38 | 0.01 |
| Br20 | 3.05 | 0.95 −2.28 1.80 | 0.21 | −0.01 |
| Br30 | 3.07 | 1.98 1.44 1.85 | 0.11 | −0.01 |
| Zn2 | 3.13 | −2.76 −1.41 −0.47 | 0.20 | 0.25 |
| Br45 | 3.14 | 0.20 2.86 −1.28 | 0.24 | −0.02 |
| Br37 | 3.25 | −1.66 2.16 1.76 | 0.24 | −0.01 |
| Br41 | 3.26 | 2.90 0.04 −1.50 | 0.27 | −0.02 |
| Zn3 | 3.44 | 0.41 3.20 1.19 | 0.26 | 0.00 |
| Br46 | 3.72 | −2.81 −1.21 2.11 | 0.22 | 0.07 |
| Ba57 | 4.13 | −0.47 −0.11 4.10 | 0.51 | 0.00 |
| Eu70 | 4.31 | 1.64 −2.47 −3.13 | 0.41 | 6.66 |
| Eu67 | 4.39 | −2.37 2.07 −3.06 | 0.29 | 6.66 |
| Br33 | 4.60 | 0.10 −4.38 −1.39 | 0.33 | −0.01 |
| Br52 | 6.22 | −2.12 0.95 −5.78 | 0.91 | −0.01 |

These pairs are much closer than any of their kind in the perfect crystal: Zn–Eu at 3.13 Å, Zn–Eu at 3.44 Å and Ba–Eu at 4.13 Å.

VASP's levels round the last filled one were these, in eV.

```
 spin component 1
 k-point     1 :       0.2300    0.2700    0.2920
  band No.  band energies     occupation
    359       0.9760      1.00000
    360       0.9839      1.00000
    361       0.9912      1.00000
    362       0.9998      1.00000
    363       1.0207      1.00000
    364       1.8383      1.00000
    365       4.0028      0.00000
    366       4.0466      0.00000
    367       4.1390      0.00000
    368       4.2370      0.00000
    369       4.3755      0.00000
    370       4.4348      0.00000
 spin component 2
 k-point     1 :       0.2300    0.2700    0.2920
  band No.  band energies     occupation
    295      -0.6054      1.00000
    296      -0.6010      1.00000
    297      -0.5693      1.00000
    298      -0.5082      1.00000
    299      -0.4637      1.00000
    300      -0.3692      1.00000
    301       3.2117      0.00000
    302       4.1605      0.00000
    303       4.3365      0.00000
    304       4.3702      0.00000
    305       4.4955      0.00000
    306       4.6106      0.00000
```

The mean potential at the atoms differs from the perfect cell's so that −0.114 eV is added to each, and the perfect cell's highest filled level, 0.772 eV, is taken away. The shares are from VASP's projections on the atoms.

| Spin | Band | Level (eV) | Filling | Atoms spanned | Largest shares |
|---|---|---|---|---|---|
| up | 361 | 0.10 | 1.00 | 1.9 | Eu70 67%, Eu66 27% |
| up | 362 | 0.11 | 1.00 | 1.8 | Eu66 72%, Eu70 20%, Eu65 5% |
| up | 363 | 0.13 | 1.00 | 1.1 | Eu66 96% |
| up | 364 | 0.95 | 1.00 | 4.7 | Zn2 38%, Eu73 17%, Br46 14% |
| up | 365 | 3.12 | 0.00 | 5 | Eu73 42%, Eu67 10%, Eu70 8% |
| down | 300 | −1.26 | 1.00 | 6.4 | Br54 28%, Br52 20%, Br29 13% |
| down | 301 | 2.33 | 0.00 | 3.6 | Zn2 49%, Br46 12%, Br17 10% |

VASP's potentials at the atoms were these, in eV.

```
       1 -43.5999       2 -42.9608       3 -43.9681       4 -43.5137       5 -43.3517
       6 -43.7338       7 -43.2833       8 -43.5585       9 -68.9625      10 -69.1565
      11 -68.7300      12 -68.8429      13 -68.8656      14 -69.1160      15 -68.3508
      16 -68.4444      17 -68.8794      18 -68.9994      19 -69.0464      20 -69.6773
      21 -69.1059      22 -69.0457      23 -68.8338      24 -68.6775      25 -68.8604
      26 -69.2794      27 -68.3185      28 -68.5295      29 -69.0480      30 -69.4239
      31 -69.1656      32 -69.4917      33 -69.3066      34 -69.0021      35 -68.8356
      36 -68.7785      37 -69.5641      38 -68.8982      39 -68.4486      40 -68.3345
      41 -69.5318      42 -68.8323      43 -69.3919      44 -69.0130      45 -69.6617
      46 -68.8405      47 -68.8580      48 -68.8329      49 -68.9245      50 -69.1947
      51 -68.5477      52 -68.3565      53 -69.0760      54 -68.7112      55 -69.2876
      56 -68.9178      57 -43.5946      58 -43.5007      59 -43.4260      60 -43.5861
      61 -43.4736      62 -43.4559      63 -43.4045      64 -43.4205      65 -45.2353
      66 -45.1507      67 -45.2468      68 -45.2208      69 -45.2843      70 -45.1850
      71 -45.3782      72 -45.3777      73 -45.6613
```

The point-charge model gives +0.214 eV for the images. Beyond 6.38 Å the 36 far atoms' potentials differ from the model's by −0.107 V, with a scatter of 0.073 V. So E_corr = 0.214 − (+1)(−0.107) = +0.322 eV.

E_defect − E_perfect = −1395.7296 − (−1354.0757) = −41.654 eV.

With the second sampling of k the same atoms gave this.

```
   1 F= -.13957431E+04 E0= -.13957431E+04  d E =-.397501E-17  mag=    63.9996
```

There the difference is −1395.7431 − (−1354.0778) = −41.665 eV. The error bar is √(0.011² + 0.073² + 0.006²), which is rounded to 0.08 eV.

Against the pure elements, with E_F = 0, E_f = −41.654 + (0.322) − (−38.540) + (+1)(0.771) = −2.02 ± 0.08 eV. It becomes −2.02 − (−6.72) = 4.70 eV when Br-rich and −2.02 − (−4.12) = 2.10 eV when Br-poor. The first start shown for this charge has a formation energy lower by 0.358 eV, and that one counts.

##### Charge +1, another start, from the atoms of charge 0

VASP printed this energy after each step of the relaxation, in eV, and then these last iterations.

```
   1 F= -.13946221E+04 E0= -.13946209E+04  d E =-.233386E-02  mag=    62.0003
   1 F= -.13949610E+04 E0= -.13949610E+04  d E =-.139496E+04  mag=    62.0000
   2 F= -.13949392E+04 E0= -.13949392E+04  d E =-.139494E+04  mag=    62.0000
   3 F= -.13950635E+04 E0= -.13950635E+04  d E =-.139506E+04  mag=    62.0000
   4 F= -.13951180E+04 E0= -.13951180E+04  d E =-.139512E+04  mag=    62.0000
   5 F= -.13951598E+04 E0= -.13951598E+04  d E =-.139516E+04  mag=    62.0000
   6 F= -.13951889E+04 E0= -.13951889E+04  d E =-.139519E+04  mag=    62.0000
   7 F= -.13952505E+04 E0= -.13952505E+04  d E =-.139525E+04  mag=    62.0000
   8 F= -.13953097E+04 E0= -.13953097E+04  d E =-.139531E+04  mag=    62.0000
   9 F= -.13953748E+04 E0= -.13953748E+04  d E =-.139537E+04  mag=    62.0000
  10 F= -.13954393E+04 E0= -.13954393E+04  d E =-.139544E+04  mag=    62.0000
  11 F= -.13954609E+04 E0= -.13954609E+04  d E =-.139546E+04  mag=    62.0000
  12 F= -.13954632E+04 E0= -.13954632E+04  d E =-.139546E+04  mag=    62.0000
  13 F= -.13955036E+04 E0= -.13955036E+04  d E =-.139550E+04  mag=    62.0000
  14 F= -.13955247E+04 E0= -.13955247E+04  d E =-.139552E+04  mag=    62.0000
  15 F= -.13955453E+04 E0= -.13955453E+04  d E =-.139555E+04  mag=    62.0000
  16 F= -.13955617E+04 E0= -.13955617E+04  d E =-.139556E+04  mag=    62.0000
  17 F= -.13955657E+04 E0= -.13955657E+04  d E =-.139557E+04  mag=    62.0000
  18 F= -.13955704E+04 E0= -.13955704E+04  d E =-.139557E+04  mag=    62.0000
  19 F= -.13955763E+04 E0= -.13955763E+04  d E =-.139558E+04  mag=    62.0000
  20 F= -.13955811E+04 E0= -.13955811E+04  d E =-.139558E+04  mag=    62.0000
  21 F= -.13955825E+04 E0= -.13955825E+04  d E =-.139558E+04  mag=    62.0000
  22 F= -.13955852E+04 E0= -.13955852E+04  d E =-.139559E+04  mag=    62.0000
  23 F= -.13955866E+04 E0= -.13955866E+04  d E =-.139559E+04  mag=    62.0000
  24 F= -.13955890E+04 E0= -.13955890E+04  d E =-.139559E+04  mag=    62.0000
  25 F= -.13955894E+04 E0= -.13955894E+04  d E =-.139559E+04  mag=    62.0000
  26 F= -.13955924E+04 E0= -.13955924E+04  d E =-.139559E+04  mag=    62.0000
  27 F= -.13955931E+04 E0= -.13955931E+04  d E =-.139559E+04  mag=    62.0000
  28 F= -.13955953E+04 E0= -.13955953E+04  d E =-.139560E+04  mag=    62.0000
  29 F= -.13955953E+04 E0= -.13955953E+04  d E =-.139560E+04  mag=    62.0000
  30 F= -.13955967E+04 E0= -.13955967E+04  d E =-.139560E+04  mag=    62.0000
  31 F= -.13955959E+04 E0= -.13955959E+04  d E =-.139560E+04  mag=    62.0000
  32 F= -.13955983E+04 E0= -.13955983E+04  d E =-.139560E+04  mag=    62.0000
  33 F= -.13955952E+04 E0= -.13955952E+04  d E =-.139560E+04  mag=    62.0000
   1 F= -.13955953E+04 E0= -.13955953E+04  d E =-.311873E-17  mag=    62.0000

       N       E                     dE             d eps       ncg     rms          rms(c)
DAV:   1    -0.139559528959E+04   -0.13956E+04   -0.48674E-05  1050   0.101E-01    0.156E-02
DAV:   2    -0.139559529471E+04   -0.51124E-05   -0.62545E-05  1005   0.662E-02    0.242E-02
DAV:   3    -0.139559529819E+04   -0.34821E-05   -0.38696E-05   915   0.396E-02    0.172E-02
DAV:   4    -0.139559530080E+04   -0.26171E-05   -0.27166E-05   915   0.489E-02
   1 F= -.13955953E+04 E0= -.13955953E+04  d E =-.311873E-17  mag=    62.0000

  free  energy   TOTEN  =     -1395.59530080 eV
  energy  without entropy=    -1395.59530080  energy(sigma->0) =    -1395.59530080
```

It has 1 electron more than the nominal charges would give. It started from an earlier relaxed structure of charge 0, whose atoms had ended in other places. In 35 steps F fell by 0.97 eV, E0 ended at −1395.5953 eV, and the largest force ended at 0.071 eV/Å. The cell's moment is 62.00 μB, against 56.00 without the defect. The relaxation and the second sampling of k took 165 min of wall time on 60 CPU cores.

Its atoms are Zn 1 to 8, Br 9 to 56, Ba 57 to 64 and Eu 65 to 73. These are the relaxed atoms nearest to the defect, and any others that moved far, with the moments that VASP found in their spheres.

| Atom | From the defect (Å) | Offset x, y, z (Å) | Moved (Å) | Moment (μB) |
|---|---|---|---|---|
| Eu73 (the defect's) | 0.00 | 0.00 0.00 0.00 |  | 6.61 |
| Br38 | 2.91 | −0.60 −0.49 −2.81 | 1.34 | −0.08 |
| Br30 | 3.06 | 2.02 1.43 1.80 | 0.12 | −0.01 |
| Br20 | 3.06 | 1.02 −2.33 1.71 | 0.17 | −0.01 |
| Br45 | 3.15 | 0.23 2.85 −1.32 | 0.25 | −0.02 |
| Zn2 | 3.17 | −2.63 −1.66 −0.62 | 0.43 | −0.28 |
| Br37 | 3.23 | −1.61 2.19 1.74 | 0.22 | −0.01 |
| Br41 | 3.29 | 2.92 0.02 −1.52 | 0.29 | −0.02 |
| Zn3 | 3.43 | 0.46 3.20 1.13 | 0.28 | 0.00 |
| Br46 | 3.52 | −2.65 −1.23 1.96 | 0.24 | −0.07 |
| Ba57 | 4.08 | −0.43 −0.13 4.06 | 0.52 | 0.00 |
| Eu70 | 4.36 | 1.67 −2.48 −3.17 | 0.38 | 6.66 |
| Eu67 | 4.40 | −2.34 2.02 −3.13 | 0.30 | 6.66 |
| Br17 | 4.53 | −4.22 0.03 −1.64 | 0.25 | −0.06 |
| Br19 | 5.47 | −3.89 −3.72 −0.99 | 0.31 | −0.06 |
| Br52 | 6.23 | −2.02 0.90 −5.82 | 0.85 | −0.01 |

These pairs are much closer than any of their kind in the perfect crystal: Zn–Eu at 3.17 Å, Zn–Eu at 3.43 Å and Ba–Eu at 4.08 Å.

VASP's levels round the last filled one were these, in eV.

```
 spin component 1
 k-point     1 :       0.2300    0.2700    0.2920
  band No.  band energies     occupation
    358       0.9603      1.00000
    359       0.9666      1.00000
    360       0.9754      1.00000
    361       0.9780      1.00000
    362       0.9869      1.00000
    363       0.9947      1.00000
    364       3.0671      0.00000
    365       4.0592      0.00000
    366       4.0771      0.00000
    367       4.1634      0.00000
    368       4.2488      0.00000
    369       4.3891      0.00000
 spin component 2
 k-point     1 :       0.2300    0.2700    0.2920
  band No.  band energies     occupation
    296      -0.6067      1.00000
    297      -0.5769      1.00000
    298      -0.5222      1.00000
    299      -0.4783      1.00000
    300      -0.3627      1.00000
    301       1.9415      1.00000
    302       4.1559      0.00000
    303       4.3321      0.00000
    304       4.3505      0.00000
    305       4.4768      0.00000
    306       4.5359      0.00000
    307       4.6121      0.00000
```

The mean potential at the atoms differs from the perfect cell's so that −0.116 eV is added to each, and the perfect cell's highest filled level, 0.772 eV, is taken away. The shares are from VASP's projections on the atoms.

| Spin | Band | Level (eV) | Filling | Atoms spanned | Largest shares |
|---|---|---|---|---|---|
| up | 363 | 0.11 | 1.00 | 1.2 | Eu66 90%, Eu70 3% |
| up | 364 | 2.18 | 0.00 | 4.3 | Zn2 43%, Eu73 14%, Br46 11% |
| down | 301 | 1.05 | 1.00 | 3.8 | Zn2 46%, Br46 15%, Br38 10% |
| down | 302 | 3.27 | 0.00 | 17.8 | Zn3 16%, Zn1 9%, Zn6 7% |

VASP's potentials at the atoms were these, in eV.

```
       1 -43.5914       2 -42.8684       3 -43.9704       4 -43.5075       5 -43.3373
       6 -43.7168       7 -43.2851       8 -43.5673       9 -68.9549      10 -69.1425
      11 -68.7660      12 -68.8282      13 -68.8579      14 -69.1132      15 -68.3701
      16 -68.4196      17 -68.8329      18 -68.9829      19 -69.1032      20 -69.6145
      21 -69.0717      22 -69.0499      23 -68.8764      24 -68.6600      25 -68.8582
      26 -69.2494      27 -68.3375      28 -68.5341      29 -69.0386      30 -69.4510
      31 -69.1614      32 -69.4868      33 -69.3136      34 -68.9831      35 -68.8288
      36 -68.7992      37 -69.5526      38 -68.9440      39 -68.4262      40 -68.3374
      41 -69.5211      42 -68.8154      43 -69.3805      44 -69.0024      45 -69.6722
      46 -68.8974      47 -68.8688      48 -68.8119      49 -68.9458      50 -69.1965
      51 -68.5346      52 -68.3494      53 -69.0934      54 -68.6912      55 -69.2993
      56 -68.9468      57 -43.6040      58 -43.4804      59 -43.4151      60 -43.5958
      61 -43.4570      62 -43.4477      63 -43.4044      64 -43.4845      65 -45.2397
      66 -45.1792      67 -45.2494      68 -45.2014      69 -45.2773      70 -45.1937
      71 -45.3765      72 -45.3784      73 -45.7957
```

The point-charge model gives +0.214 eV for the images. Beyond 6.38 Å the 37 far atoms' potentials differ from the model's by −0.109 V, with a scatter of 0.071 V. So E_corr = 0.214 − (+1)(−0.109) = +0.323 eV.

E_defect − E_perfect = −1395.5953 − (−1354.0757) = −41.520 eV.

With the second sampling of k the same atoms gave this.

```
   1 F= -.13956086E+04 E0= -.13956086E+04  d E =-.236130E-42  mag=    62.0002
```

There the difference is −1395.6086 − (−1354.0778) = −41.531 eV. The error bar is √(0.011² + 0.071² + 0.009²), which is rounded to 0.07 eV.

Against the pure elements, with E_F = 0, E_f = −41.520 + (0.323) − (−38.540) + (+1)(0.771) = −1.89 ± 0.07 eV. It becomes −1.89 − (−6.72) = 4.83 eV when Br-rich and −1.89 − (−4.12) = 2.23 eV when Br-poor. The first start shown for this charge has a formation energy lower by 0.494 eV, and that one counts.

##### Charge 0

VASP printed this energy after each step of the relaxation, in eV, and then these last iterations.

```
   1 F= -.13922264E+04 E0= -.13922264E+04  d E =-.152595E-29  mag=    62.9996
   1 F= -.13928413E+04 E0= -.13928413E+04  d E =-.731717E-20  mag=    63.0000
   1 F= -.13928416E+04 E0= -.13928416E+04  d E =-.152823E-19  mag=    62.9998
   1 F= -.13930830E+04 E0= -.13930830E+04  d E =-.139308E+04  mag=    63.0000
   2 F= -.13932647E+04 E0= -.13932647E+04  d E =-.139326E+04  mag=    63.0000
   3 F= -.13933563E+04 E0= -.13933563E+04  d E =-.139336E+04  mag=    63.0000
   4 F= -.13934148E+04 E0= -.13934148E+04  d E =-.139341E+04  mag=    63.0000
   5 F= -.13934514E+04 E0= -.13934514E+04  d E =-.139345E+04  mag=    63.0000
   6 F= -.13934713E+04 E0= -.13934713E+04  d E =-.139347E+04  mag=    63.0000
   7 F= -.13934853E+04 E0= -.13934853E+04  d E =-.139349E+04  mag=    63.0000
   8 F= -.13935032E+04 E0= -.13935032E+04  d E =-.139350E+04  mag=    63.0000
   9 F= -.13935123E+04 E0= -.13935123E+04  d E =-.139351E+04  mag=    63.0000
  10 F= -.13935166E+04 E0= -.13935166E+04  d E =-.139352E+04  mag=    63.0000
  11 F= -.13935246E+04 E0= -.13935246E+04  d E =-.139352E+04  mag=    63.0000
  12 F= -.13935369E+04 E0= -.13935369E+04  d E =-.139354E+04  mag=    63.0000
  13 F= -.13935416E+04 E0= -.13935416E+04  d E =-.139354E+04  mag=    63.0000
  14 F= -.13935492E+04 E0= -.13935492E+04  d E =-.139355E+04  mag=    63.0000
  15 F= -.13935521E+04 E0= -.13935521E+04  d E =-.139355E+04  mag=    63.0000
  16 F= -.13935540E+04 E0= -.13935540E+04  d E =-.139355E+04  mag=    63.0000
  17 F= -.13935529E+04 E0= -.13935529E+04  d E =-.139355E+04  mag=    63.0000
  18 F= -.13935553E+04 E0= -.13935553E+04  d E =-.139356E+04  mag=    63.0000
  19 F= -.13935543E+04 E0= -.13935543E+04  d E =-.139355E+04  mag=    63.0000
  20 F= -.13935575E+04 E0= -.13935575E+04  d E =-.139356E+04  mag=    63.0000
  21 F= -.13935541E+04 E0= -.13935541E+04  d E =-.139355E+04  mag=    63.0000
  22 F= -.13935583E+04 E0= -.13935583E+04  d E =-.139356E+04  mag=    63.0000
  23 F= -.13935564E+04 E0= -.13935564E+04  d E =-.139356E+04  mag=    63.0000
   1 F= -.13935565E+04 E0= -.13935565E+04  d E =-.587285E-16  mag=    63.0000

       N       E                     dE             d eps       ncg     rms          rms(c)
DAV:   1    -0.139355649245E+04   -0.13936E+04   -0.68565E-05  1140   0.117E-01    0.158E-02
DAV:   2    -0.139355649920E+04   -0.67510E-05   -0.76925E-05  1035   0.679E-02    0.227E-02
DAV:   3    -0.139355650320E+04   -0.40036E-05   -0.45563E-05   915   0.428E-02    0.136E-02
DAV:   4    -0.139355650529E+04   -0.20914E-05   -0.27967E-05   915   0.500E-02
   1 F= -.13935565E+04 E0= -.13935565E+04  d E =-.587285E-16  mag=    63.0000

  free  energy   TOTEN  =     -1393.55650529 eV
  energy  without entropy=    -1393.55650529  energy(sigma->0) =    -1393.55650529
```

It has 2 electrons more than the nominal charges would give. It started from PET-MAD's structure, with the bonds round one or two ions bent to hold the extra charge, slightly shaken. In 27 steps F fell by 1.33 eV, E0 ended at −1393.5565 eV, and the largest force ended at 0.071 eV/Å. The cell's moment is 63.00 μB, against 56.00 without the defect. The last 25 of those steps, a run of their own, and the second sampling of k took 77 min of wall time on 60 CPU cores.

Its atoms are Zn 1 to 8, Br 9 to 56, Ba 57 to 64 and Eu 65 to 73. These are the relaxed atoms nearest to the defect, and any others that moved far, with the moments that VASP found in their spheres.

| Atom | From the defect (Å) | Offset x, y, z (Å) | Moved (Å) | Moment (μB) |
|---|---|---|---|---|
| Eu73 (the defect's) | 0.00 | 0.00 0.00 0.00 |  | 6.67 |
| Zn2 | 2.96 | −0.71 −2.67 −1.05 | 1.95 | −0.02 |
| Br38 | 3.00 | 0.61 0.05 −2.94 | 1.89 | −0.03 |
| Br46 | 3.07 | −1.78 −1.45 2.04 | 0.29 | −0.01 |
| Br37 | 3.16 | −0.99 2.19 2.05 | 0.29 | −0.01 |
| Br17 | 3.19 | −2.87 −0.10 −1.39 | 0.80 | −0.03 |
| Br45 | 3.24 | 0.73 2.96 −1.08 | 0.56 | −0.02 |
| Br30 | 3.31 | 2.54 1.17 1.76 | 0.34 | −0.01 |
| Br20 | 3.46 | 1.87 −2.44 1.60 | 0.15 | 0.00 |
| Zn3 | 3.53 | 1.10 3.08 1.34 | 0.36 | 0.00 |
| Eu67 | 4.06 | −1.64 2.01 −3.12 | 0.48 | 6.66 |
| Ba57 | 4.14 | 0.36 −0.32 4.11 | 0.43 | 0.00 |
| Br41 | 4.16 | 3.89 −0.01 −1.47 | 0.05 | −0.01 |
| Eu70 | 4.37 | 2.24 −2.49 −2.81 | 0.11 | 6.66 |
| Br19 | 5.00 | −2.99 −3.92 −0.81 | 0.34 | −0.03 |
| Br33 | 5.52 | 1.28 −5.15 −1.51 | 0.41 | −0.02 |
| Eu66 | 6.05 | −5.02 −2.36 −2.42 | 0.42 | 6.66 |
| Br52 | 6.07 | −1.33 0.90 −5.86 | 1.11 | −0.01 |
| Br23 | 6.89 | −3.79 3.33 −4.69 | 0.32 | −0.02 |

These pairs are much closer than any of their kind in the perfect crystal: Zn–Eu at 2.96 Å, Zn–Eu at 3.44 Å, Eu–Eu at 4.06 Å and Ba–Eu at 4.14 Å.

VASP's levels round the last filled one were these, in eV.

```
 spin component 1
 k-point     1 :       0.2300    0.2700    0.2920
  band No.  band energies     occupation
    359       1.0471      1.00000
    360       1.0670      1.00000
    361       1.0773      1.00000
    362       1.0952      1.00000
    363       1.1258      1.00000
    364       1.2993      1.00000
    365       4.0530      0.00000
    366       4.1670      0.00000
    367       4.2042      0.00000
    368       4.3026      0.00000
    369       4.3822      0.00000
    370       4.4199      0.00000
 spin component 2
 k-point     1 :       0.2300    0.2700    0.2920
  band No.  band energies     occupation
    296      -0.5756      1.00000
    297      -0.5498      1.00000
    298      -0.4653      1.00000
    299      -0.4107      1.00000
    300      -0.3778      1.00000
    301       1.1978      1.00000
    302       4.1499      0.00000
    303       4.3016      0.00000
    304       4.3883      0.00000
    305       4.4805      0.00000
    306       4.5464      0.00000
    307       4.5842      0.00000
```

The mean potential at the atoms differs from the perfect cell's so that −0.129 eV is added to each, and the perfect cell's highest filled level, 0.772 eV, is taken away. The shares are from VASP's projections on the atoms.

| Spin | Band | Level (eV) | Filling | Atoms spanned | Largest shares |
|---|---|---|---|---|---|
| up | 359 | 0.15 | 1.00 | 1 | Eu67 98% |
| up | 360 | 0.17 | 1.00 | 1.2 | Eu67 91%, Eu70 4% |
| up | 361 | 0.18 | 1.00 | 1 | Eu67 98% |
| up | 362 | 0.19 | 1.00 | 1.1 | Eu67 93%, Eu70 3% |
| up | 363 | 0.22 | 1.00 | 1.1 | Eu67 94%, Eu70 3% |
| up | 364 | 0.40 | 1.00 | 6.4 | Zn2 24%, Eu70 23%, Eu73 15% |
| up | 365 | 3.15 | 0.00 | 23.8 | Zn8 13%, Zn1 8%, Zn3 6% |
| down | 301 | 0.30 | 1.00 | 3.2 | Zn2 52%, Br19 15%, Br33 9% |
| down | 302 | 3.25 | 0.00 | 19 | Zn1 13%, Zn8 11%, Zn3 10% |

E_defect − E_perfect = −1393.5565 − (−1354.0757) = −39.481 eV.

With the second sampling of k the same atoms gave this.

```
   1 F= -.13935644E+04 E0= -.13935644E+04  d E =-.721363E-23  mag=    62.9988
```

There the difference is −1393.5644 − (−1354.0778) = −39.487 eV. The error bar is √(0.006² + 0.008²), which is rounded to 0.01 eV.

Against the pure elements, with E_F = 0, E_f = −39.481 − (−38.540) = −0.94 ± 0.01 eV. It becomes −0.94 − (−6.72) = 5.78 eV when Br-rich and −0.94 − (−4.12) = 3.18 eV when Br-poor.

##### Charge 0, another start, from void 1

VASP printed this energy after each step of the relaxation, in eV, and then these last iterations.

```
   1 F= -.13928053E+04 E0= -.13928053E+04  d E =-.100588E-61  mag=    63.0000
   1 F= -.13931659E+04 E0= -.13931659E+04  d E =-.139317E+04  mag=    62.9999
   2 F= -.13932840E+04 E0= -.13932840E+04  d E =-.139328E+04  mag=    62.9998
   3 F= -.13933100E+04 E0= -.13933100E+04  d E =-.139331E+04  mag=    63.0000
   4 F= -.13933229E+04 E0= -.13933229E+04  d E =-.139332E+04  mag=    63.0001
   5 F= -.13933265E+04 E0= -.13933265E+04  d E =-.139333E+04  mag=    63.0000
   6 F= -.13933299E+04 E0= -.13933299E+04  d E =-.139333E+04  mag=    63.0001
   7 F= -.13933369E+04 E0= -.13933369E+04  d E =-.139334E+04  mag=    63.0000
   8 F= -.13933367E+04 E0= -.13933367E+04  d E =-.139334E+04  mag=    63.0000
   9 F= -.13933432E+04 E0= -.13933432E+04  d E =-.139334E+04  mag=    63.0001
  10 F= -.13933437E+04 E0= -.13933437E+04  d E =-.139334E+04  mag=    63.0000
  11 F= -.13933498E+04 E0= -.13933498E+04  d E =-.139335E+04  mag=    63.0000
  12 F= -.13933501E+04 E0= -.13933501E+04  d E =-.139335E+04  mag=    63.0000
  13 F= -.13933520E+04 E0= -.13933520E+04  d E =-.139335E+04  mag=    63.0000
  14 F= -.13933534E+04 E0= -.13933534E+04  d E =-.139335E+04  mag=    63.0000
  15 F= -.13933550E+04 E0= -.13933550E+04  d E =-.139336E+04  mag=    63.0000
  16 F= -.13933561E+04 E0= -.13933561E+04  d E =-.139336E+04  mag=    63.0000
  17 F= -.13933576E+04 E0= -.13933576E+04  d E =-.139336E+04  mag=    63.0000
  18 F= -.13933579E+04 E0= -.13933579E+04  d E =-.139336E+04  mag=    63.0000
  19 F= -.13933580E+04 E0= -.13933580E+04  d E =-.139336E+04  mag=    63.0000
  20 F= -.13933576E+04 E0= -.13933576E+04  d E =-.139336E+04  mag=    63.0000
   1 F= -.13933585E+04 E0= -.13933585E+04  d E =-.280576E-17  mag=    63.0000

       N       E                     dE             d eps       ncg     rms          rms(c)
...
DAV:  10    -0.139336149329E+04    0.11802E-02   -0.43758E-03  2235   0.288E-01    0.556E-01
DAV:  11    -0.139336036607E+04    0.11272E-02   -0.78811E-04  1365   0.217E-01    0.498E-01
DAV:  12    -0.139335895983E+04    0.14062E-02   -0.14470E-03  1680   0.283E-01    0.406E-01
DAV:  13    -0.139335834399E+04    0.61584E-03   -0.19740E-03  2010   0.282E-01    0.357E-01
DAV:  14    -0.139335849373E+04   -0.14975E-03   -0.18008E-03  1830   0.143E-01    0.286E-01
DAV:  15    -0.139335851186E+04   -0.18125E-04   -0.12833E-04  1095   0.111E-01
   1 F= -.13933585E+04 E0= -.13933585E+04  d E =-.280576E-17  mag=    63.0000

  free  energy   TOTEN  =     -1393.35851186 eV
  energy  without entropy=    -1393.35851186  energy(sigma->0) =    -1393.35851186
```

It has 2 electrons more than the nominal charges would give. It started from PET-OMat's structure, with the bonds round one or two ions bent to hold the extra charge, slightly shaken. In 22 steps F fell by 0.55 eV, E0 ended at −1393.3585 eV, and the largest force ended at 0.068 eV/Å. The cell's moment is 63.00 μB, against 56.00 without the defect. The relaxation and the second sampling of k took 91 min of wall time on 60 CPU cores.

Its atoms are Zn 1 to 8, Br 9 to 56, Ba 57 to 64 and Eu 65 to 73. These are the relaxed atoms nearest to the defect, and any others that moved far, with the moments that VASP found in their spheres.

| Atom | From the defect (Å) | Offset x, y, z (Å) | Moved (Å) | Moment (μB) |
|---|---|---|---|---|
| Eu73 (the defect's) | 0.00 | 0.00 0.00 0.00 |  | 6.67 |
| Br17 | 2.93 | −1.89 1.90 1.18 | 0.33 | −0.03 |
| Br38 | 2.96 | 2.34 1.74 0.47 | 1.56 | −0.03 |
| Br36 | 3.04 | 1.76 −1.77 −1.73 | 0.21 | −0.02 |
| Br19 | 3.04 | −1.51 −1.93 1.80 | 0.32 | −0.03 |
| Zn2 | 3.07 | 0.92 −0.25 2.92 | 1.46 | −0.02 |
| Br52 | 3.23 | 0.39 2.14 −2.39 | 0.57 | −0.02 |
| Br11 | 3.70 | −1.89 −2.68 −1.70 | 0.21 | −0.01 |
| Br15 | 3.71 | −2.90 0.69 −2.21 | 0.22 | −0.01 |
| Eu66 | 3.88 | −3.82 −0.59 0.28 | 0.27 | 6.66 |
| Eu67 | 3.89 | 0.24 3.88 0.12 | 0.32 | 6.66 |
| Ba61 | 4.06 | −0.46 −0.56 −3.99 | 0.39 | 0.00 |
| Eu65 | 4.14 | 0.00 −4.13 0.34 | 0.20 | 6.66 |
| Eu70 | 4.17 | 4.11 −0.69 0.20 | 0.16 | 6.66 |
| Br45 | 5.83 | 2.61 4.90 1.80 | 0.51 | −0.02 |

These pairs are much closer than any of their kind in the perfect crystal: Zn–Eu at 3.07 Å, Eu–Eu at 3.88 Å, Eu–Eu at 3.89 Å and Ba–Eu at 4.06 Å.

VASP's levels round the last filled one were these, in eV.

```
 spin component 1
 k-point     1 :       0.2300    0.2700    0.2920
  band No.  band energies     occupation
    359       0.9431      1.00000
    360       0.9460      1.00000
    361       0.9643      1.00000
    362       0.9841      1.00000
    363       0.9902      1.00000
    364       1.6025      1.00000
    365       3.9957      0.00000
    366       4.0792      0.00000
    367       4.1999      0.00000
    368       4.3271      0.00000
    369       4.4376      0.00000
    370       4.4958      0.00000
 spin component 2
 k-point     1 :       0.2300    0.2700    0.2920
  band No.  band energies     occupation
    296      -0.6189      1.00000
    297      -0.5847      1.00000
    298      -0.5522      1.00000
    299      -0.5414      1.00000
    300      -0.4419      1.00000
    301       1.5917      1.00000
    302       4.2208      0.00000
    303       4.3355      0.00000
    304       4.4670      0.00000
    305       4.5145      0.00000
    306       4.6119      0.00000
    307       4.6722      0.00000
```

The mean potential at the atoms differs from the perfect cell's so that −0.123 eV is added to each, and the perfect cell's highest filled level, 0.772 eV, is taken away. The shares are from VASP's projections on the atoms.

| Spin | Band | Level (eV) | Filling | Atoms spanned | Largest shares |
|---|---|---|---|---|---|
| up | 364 | 0.71 | 1.00 | 4.1 | Zn2 43%, Eu73 18%, Br46 10% |
| up | 365 | 3.10 | 0.00 | 11.5 | Eu73 22%, Eu66 12%, Eu67 9% |
| down | 301 | 0.70 | 1.00 | 3 | Zn2 55%, Br46 14%, Br38 8% |
| down | 302 | 3.33 | 0.00 | 22.1 | Zn8 14%, Zn6 9%, Zn4 6% |

E_defect − E_perfect = −1393.3585 − (−1354.0757) = −39.283 eV.

With the second sampling of k the same atoms gave this.

```
   1 F= -.13933699E+04 E0= -.13933699E+04  d E =-.341882E-16  mag=    62.9999
```

There the difference is −1393.3699 − (−1354.0778) = −39.292 eV. The error bar is √(0.009² + 0.003²), which is rounded to 0.01 eV.

Against the pure elements, with E_F = 0, E_f = −39.283 − (−38.540) = −0.74 ± 0.01 eV. It becomes −0.74 − (−6.72) = 5.98 eV when Br-rich and −0.74 − (−4.12) = 3.37 eV when Br-poor. The first start shown for this charge has a formation energy lower by 0.198 eV, and that one counts.

##### Charge −1

VASP printed this energy after each step of the relaxation, in eV, and then these last iterations.

```
   1 F= -.13881978E+04 E0= -.13881978E+04  d E =-.476939E-07  mag=    63.9999
   1 F= -.13888877E+04 E0= -.13888877E+04  d E =-.375996E-07  mag=    62.0000
   1 F= -.13893605E+04 E0= -.13893605E+04  d E =-.577049E-11  mag=    62.0034
   1 F= -.13895934E+04 E0= -.13895934E+04  d E =-.351203E-59  mag=    62.0000
   1 F= -.13896968E+04 E0= -.13896968E+04  d E =-.328914E-12  mag=    62.0000
   1 F= -.13898377E+04 E0= -.13898377E+04  d E =-.829198E-22  mag=    62.0000
   1 F= -.13899077E+04 E0= -.13899077E+04  d E =-.356658E-18  mag=    62.0000
   1 F= -.13899665E+04 E0= -.13899665E+04  d E =-.369468E-15  mag=    62.0000
   1 F= -.13900398E+04 E0= -.13900398E+04  d E =-.139764E-18  mag=    62.0000
   1 F= -.13900177E+04 E0= -.13900177E+04  d E =-.332058E-15  mag=    64.0000
   1 F= -.13901058E+04 E0= -.13901058E+04  d E =-.116867E-15  mag=    63.9994
   1 F= -.13901312E+04 E0= -.13901312E+04  d E =-.969441E-48  mag=    64.0000
   1 F= -.13901565E+04 E0= -.13901565E+04  d E =-.249917E-15  mag=    64.0000
   1 F= -.13901701E+04 E0= -.13901701E+04  d E =-.360351E-49  mag=    64.0000
   1 F= -.13901956E+04 E0= -.13901956E+04  d E =-.568514E-42  mag=    64.0000
   1 F= -.13902070E+04 E0= -.13902070E+04  d E =-.434663E-12  mag=    64.0000
   1 F= -.13901547E+04 E0= -.13901547E+04  d E =-.661128E-30  mag=    64.0013
   1 F= -.13902067E+04 E0= -.13902067E+04  d E =-.803860E-17  mag=    64.0000
   1 F= -.13902128E+04 E0= -.13902128E+04  d E =-.408768E-53  mag=    64.0000
   1 F= -.13902126E+04 E0= -.13902126E+04  d E =-.193622E-47  mag=    64.0000
   1 F= -.13901688E+04 E0= -.13901688E+04  d E =-.168160E-41  mag=    64.0007
   1 F= -.13902157E+04 E0= -.13902157E+04  d E =-.107576E-11  mag=    64.0000
   1 F= -.13902044E+04 E0= -.13902044E+04  d E =-.364437E-62  mag=    64.0000
   1 F= -.13902228E+04 E0= -.13902228E+04  d E =-.719652E-14  mag=    64.0000
   1 F= -.13901598E+04 E0= -.13901598E+04  d E =-.353986E-62  mag=    64.0000
   1 F= -.13902243E+04 E0= -.13902243E+04  d E =-.156792E-63  mag=    63.9998
   1 F= -.13902272E+04 E0= -.13902272E+04  d E =-.389881E-13  mag=    64.0000
   1 F= -.13902242E+04 E0= -.13902242E+04  d E =-.194825E-17  mag=    64.0000
   1 F= -.13902026E+04 E0= -.13902026E+04  d E =-.792332E-11  mag=    64.0000
   1 F= -.13902238E+04 E0= -.13902238E+04  d E =-.144271E-15  mag=    64.0000
   1 F= -.13902177E+04 E0= -.13902177E+04  d E =-.464608E-50  mag=    64.0000

       N       E                     dE             d eps       ncg     rms          rms(c)
...
DAV:  13    -0.139024022542E+04    0.10775E-01   -0.37067E-03  2400   0.478E-01    0.138E+00
DAV:  14    -0.139022569763E+04    0.14528E-01   -0.89620E-03  2505   0.934E-01    0.957E-01
DAV:  15    -0.139021835288E+04    0.73448E-02   -0.17275E-02  2595   0.973E-01    0.612E-01
DAV:  16    -0.139021768686E+04    0.66602E-03   -0.15398E-02  2505   0.467E-01    0.445E-01
DAV:  17    -0.139021771453E+04   -0.27675E-04   -0.36957E-03  2100   0.195E-01    0.585E-01
DAV:  18    -0.139021773594E+04   -0.21406E-04   -0.96836E-04  1380   0.120E-01
   1 F= -.13902177E+04 E0= -.13902177E+04  d E =-.464608E-50  mag=    64.0000

  free  energy   TOTEN  =     -1390.21773594 eV
  energy  without entropy=    -1390.21773594  energy(sigma->0) =    -1390.21773594
```

It has 3 electrons more than the nominal charges would give. It started from PET-MAD's structure, with the bonds round one or two ions bent to hold the extra charge, slightly shaken. In 31 steps F fell by 2.02 eV, E0 ended at −1390.2177 eV, and the largest force ended at 0.139 eV/Å. The cell's moment is 64.00 μB, against 56.00 without the defect. The relaxation and the second sampling of k took 305 min of wall time on 60 CPU cores.

Its atoms are Zn 1 to 8, Br 9 to 56, Ba 57 to 64 and Eu 65 to 73. These are the relaxed atoms nearest to the defect, and any others that moved far, with the moments that VASP found in their spheres.

| Atom | From the defect (Å) | Offset x, y, z (Å) | Moved (Å) | Moment (μB) |
|---|---|---|---|---|
| Eu73 (the defect's) | 0.00 | 0.00 0.00 0.00 |  | 6.67 |
| Zn2 | 2.99 | −0.83 −2.64 −1.14 | 1.88 | −0.02 |
| Br38 | 3.03 | 0.68 0.15 −2.95 | 1.97 | −0.03 |
| Br37 | 3.08 | −1.33 1.89 2.03 | 0.49 | 0.06 |
| Br30 | 3.12 | 2.29 1.12 1.81 | 0.46 | 0.03 |
| Br45 | 3.15 | 0.38 3.01 −0.88 | 0.94 | −0.02 |
| Br46 | 3.18 | −1.87 −1.67 1.96 | 0.36 | −0.01 |
| Br17 | 3.30 | −2.92 −0.18 −1.52 | 0.85 | −0.03 |
| Br20 | 3.43 | 1.74 −2.52 1.54 | 0.13 | 0.00 |
| Zn3 | 3.96 | 0.76 3.37 1.93 | 1.15 | 0.28 |
| Eu67 | 4.08 | −1.66 2.03 −3.13 | 0.42 | 6.66 |
| Br41 | 4.11 | 3.84 −0.02 −1.46 | 0.12 | −0.01 |
| Ba57 | 4.14 | 0.09 −0.38 4.12 | 0.56 | 0.00 |
| Eu70 | 4.36 | 2.15 −2.49 −2.87 | 0.08 | 6.66 |
| Br33 | 5.57 | 1.16 −5.21 −1.59 | 0.39 | −0.02 |
| Eu72 | 5.92 | 2.23 4.96 −2.33 | 0.48 | 6.66 |
| Br32 | 5.95 | 2.20 5.41 1.11 | 0.76 | 0.11 |
| Br52 | 6.02 | −1.39 0.75 −5.81 | 0.95 | −0.01 |
| Br51 | 6.13 | −2.38 1.13 5.54 | 0.48 | −0.01 |
| Eu66 | 6.20 | −5.12 −2.38 −2.55 | 0.40 | 6.66 |
| Br39 | 6.25 | 2.92 −1.12 −5.41 | 0.35 | −0.01 |
| Br47 | 6.39 | 3.72 2.89 −4.32 | 0.36 | −0.01 |

These pairs are much closer than any of their kind in the perfect crystal: Zn–Eu at 2.99 Å, Zn–Eu at 3.44 Å, Eu–Eu at 4.08 Å and Ba–Eu at 4.14 Å.

VASP's levels round the last filled one were these, in eV.

```
 spin component 1
 k-point     1 :       0.2300    0.2700    0.2920
  band No.  band energies     occupation
    360       1.1489      1.00000
    361       1.1634      1.00000
    362       1.1784      1.00000
    363       1.2010      1.00000
    364       1.2867      1.00000
    365       2.1971      1.00000
    366       4.0874      0.00000
    367       4.1615      0.00000
    368       4.2255      0.00000
    369       4.3378      0.00000
    370       4.4076      0.00000
    371       4.4904      0.00000
 spin component 2
 k-point     1 :       0.2300    0.2700    0.2920
  band No.  band energies     occupation
    296      -0.5513      1.00000
    297      -0.4986      1.00000
    298      -0.4770      1.00000
    299      -0.4330      1.00000
    300      -0.3303      1.00000
    301       1.1548      1.00000
    302       3.2847      0.00000
    303       4.2077      0.00000
    304       4.3069      0.00000
    305       4.3914      0.00000
    306       4.5089      0.00000
    307       4.5819      0.00000
```

The mean potential at the atoms differs from the perfect cell's so that −0.147 eV is added to each, and the perfect cell's highest filled level, 0.772 eV, is taken away. The shares are from VASP's projections on the atoms.

| Spin | Band | Level (eV) | Filling | Atoms spanned | Largest shares |
|---|---|---|---|---|---|
| up | 360 | 0.23 | 1.00 | 1.1 | Eu67 97% |
| up | 361 | 0.24 | 1.00 | 1 | Eu67 98% |
| up | 362 | 0.26 | 1.00 | 1.1 | Eu67 97% |
| up | 363 | 0.28 | 1.00 | 1.1 | Eu67 96% |
| up | 364 | 0.37 | 1.00 | 5.4 | Eu67 31%, Zn2 19%, Eu73 18% |
| up | 365 | 1.28 | 1.00 | 3.7 | Zn3 46%, Br32 20%, Br37 12% |
| up | 366 | 3.17 | 0.00 | 20.3 | Zn6 14%, Zn8 12%, Eu71 5% |
| down | 301 | 0.24 | 1.00 | 3.2 | Zn2 53%, Br19 13%, Br33 8% |
| down | 302 | 2.37 | 0.00 | 3.6 | Zn3 48%, Br32 17%, Br37 11% |

VASP's potentials at the atoms were these, in eV.

```
       1 -43.5615       2 -42.2484       3 -42.7923       4 -43.6499       5 -43.4819
       6 -43.7404       7 -43.4563       8 -43.6450       9 -69.1120      10 -69.2309
      11 -68.8334      12 -68.8215      13 -68.9310      14 -69.2151      15 -68.4688
      16 -68.5485      17 -68.4334      18 -68.8875      19 -68.8105      20 -69.3194
      21 -69.2367      22 -69.1386      23 -68.8462      24 -68.9281      25 -68.9864
      26 -69.3591      27 -68.5011      28 -68.5627      29 -69.1660      30 -68.8560
      31 -69.2583      32 -68.7526      33 -69.2157      34 -69.1606      35 -68.7691
      36 -68.9859      37 -69.0419      38 -68.5422      39 -68.3787      40 -68.5910
      41 -69.2562      42 -68.8776      43 -69.3789      44 -69.1389      45 -68.8264
      46 -68.3382      47 -68.9161      48 -68.7807      49 -68.9812      50 -69.2411
      51 -68.4388      52 -68.3455      53 -69.1405      54 -68.8314      55 -69.3452
      56 -69.0394      57 -43.5205      58 -43.5967      59 -43.5174      60 -43.8131
      61 -43.5873      62 -43.5953      63 -43.5397      64 -43.6073      65 -45.3542
      66 -45.4222      67 -44.9701      68 -45.3206      69 -45.3450      70 -45.2505
      71 -45.3542      72 -45.4020      73 -45.2999
```

The point-charge model gives +0.214 eV for the images. Beyond 6.38 Å the 39 far atoms' potentials differ from the model's by −0.134 V, with a scatter of 0.074 V. So E_corr = 0.214 − (−1)(−0.134) = +0.080 eV.

E_defect − E_perfect = −1390.2177 − (−1354.0757) = −36.142 eV.

With the second sampling of k the same atoms gave this.

```
   1 F= -.13902316E+04 E0= -.13902316E+04  d E =-.110898E-34  mag=    63.9995
```

There the difference is −1390.2316 − (−1354.0778) = −36.154 eV. The error bar is √(0.012² + 0.074² + 0.015²), which is rounded to 0.08 eV.

Against the pure elements, with E_F = 0, E_f = −36.142 + (0.080) − (−38.540) + (−1)(0.771) = 1.71 ± 0.08 eV. It becomes 1.71 − (−6.72) = 8.43 eV when Br-rich and 1.71 − (−4.12) = 5.82 eV when Br-poor.

##### Its transition levels

Its lowest states cross where E_F = (−2.38 − (−3.73))/1 = 1.35 eV, from +2 to +1, E_F = (−0.94 − (−2.38))/1 = 1.44 eV, from +1 to 0 and E_F = (1.71 − (−0.94))/1 = 2.65 eV, from 0 to −1.

#### The Eu-on-Ba antisite, on site Ba1

##### Charge +1

VASP printed this energy after each step of the relaxation, in eV, and then these last iterations.

```
   1 F= -.13665679E+04 E0= -.13665587E+04  d E =-.183785E-01  mag=    62.0000
   1 F= -.13665214E+04 E0= -.13665122E+04  d E =-.136652E+04  mag=    62.0000
   2 F= -.13665539E+04 E0= -.13665447E+04  d E =-.136655E+04  mag=    62.0000
   3 F= -.13665456E+04 E0= -.13665365E+04  d E =-.136655E+04  mag=    62.0000
   4 F= -.13664119E+04 E0= -.13664030E+04  d E =-.136641E+04  mag=    62.0000
   5 F= -.13665659E+04 E0= -.13665569E+04  d E =-.136657E+04  mag=    62.0000
   6 F= -.13664897E+04 E0= -.13664809E+04  d E =-.136649E+04  mag=    62.0000
   7 F= -.13665823E+04 E0= -.13665733E+04  d E =-.136658E+04  mag=    62.0000
   1 F= -.13666559E+04 E0= -.13666468E+04  d E =-.180498E-01  mag=    62.0000

       N       E                     dE             d eps       ncg     rms          rms(c)
DAV:   1    -0.136665793676E+04   -0.13667E+04   -0.45414E-02  1395   0.398E-01    0.293E+00
DAV:   2    -0.136665596813E+04    0.19686E-02   -0.15233E-02  1095   0.706E-01    0.229E+00
DAV:   3    -0.136665586738E+04    0.10075E-03   -0.35670E-03  1035   0.290E-01
   1 F= -.13666559E+04 E0= -.13666468E+04  d E =-.180498E-01  mag=    62.0000

  free  energy   TOTEN  =     -1366.65586738 eV
  energy  without entropy=    -1366.63781762  energy(sigma->0) =    -1366.64684250
```

It started from the perfect crystal's positions, with the bonds round one or two ions bent to hold the extra charge, slightly shaken. In 9 steps F fell by 0.09 eV, E0 ended at −1366.6468 eV, and the largest force ended at 0.073 eV/Å. The cell's moment is 62.00 μB, against 56.00 without the defect. The relaxation took 390 min of wall time on 60 CPU cores.

Its atoms are Zn 1 to 8, Br 9 to 56, Ba 57 to 63 and Eu 64 to 72. These are the relaxed atoms nearest to the defect, and any others that moved far, with the moments that VASP found in their spheres.

| Atom | From the defect (Å) | Offset x, y, z (Å) | Moved (Å) | Moment (μB) |
|---|---|---|---|---|
| Eu64 (the defect's) | 0.00 | 0.00 0.00 0.00 | 0.09 | 6.60 |
| Br51 | 3.05 | −2.37 1.27 1.43 | 0.13 | −0.02 |
| Br28 | 3.06 | 1.25 2.34 1.53 | 0.12 | −0.02 |
| Br46 | 3.16 | −2.37 −1.26 −1.66 | 0.12 | −0.01 |
| Br30 | 3.21 | 2.35 1.30 −1.76 | 0.15 | −0.01 |
| Br12 | 3.21 | 2.10 −1.40 1.99 | 0.15 | −0.02 |
| Br37 | 3.22 | −1.33 2.23 −1.90 | 0.10 | −0.01 |
| Br20 | 3.24 | 1.31 −2.32 −1.84 | 0.18 | −0.01 |
| Br47 | 3.35 | −1.51 −2.26 1.96 | 0.13 | −0.02 |
| Zn3 | 4.03 | 0.83 2.96 −2.61 | 0.03 | 0.00 |
| Eu72 | 4.90 | −3.09 −0.28 3.79 | 0.08 | 6.57 |
| Zn2 | 4.93 | −2.47 −1.31 −4.07 | 0.04 | 0.00 |
| Br38 | 5.08 | −0.37 −0.61 −5.03 | 0.03 | −0.01 |
| Zn1 | 5.24 | 0.66 −4.54 −2.53 | 0.11 | 0.00 |

VASP's levels round the last filled one were these, in eV.

```
 spin component 1
 k-point     1 :       0.2300    0.2700    0.2920
  band No.  band energies     occupation
    353       0.5720      0.99289
    354       0.5751      0.98707
    355       0.5793      0.97333
    356       0.5887      0.89736
    357       0.5939      0.81678
    358       0.5975      0.74083
    359       0.6033      0.59348
    360       3.9108      0.00000
    361       4.0702      0.00000
    362       4.1025      0.00000
    363       4.3808      0.00000
    364       4.4086      0.00000
 spin component 2
 k-point     1 :       0.2300    0.2700    0.2920
  band No.  band energies     occupation
    291      -0.7970      1.00000
    292      -0.7807      1.00000
    293      -0.7644      1.00000
    294      -0.7369      1.00000
    295      -0.6840      1.00000
    296      -0.6754      1.00000
    297       4.0476      0.00000
    298       4.2108      0.00000
    299       4.2439      0.00000
    300       4.5122      0.00000
    301       4.5532      0.00000
    302       4.6334      0.00000
```

The mean potential at the atoms differs from the perfect cell's so that +0.109 eV is added to each, and the perfect cell's highest filled level, 0.772 eV, is taken away. The shares are from VASP's projections on the atoms.

| Spin | Band | Level (eV) | Filling | Atoms spanned | Largest shares |
|---|---|---|---|---|---|
| up | 358 | −0.06 | 0.74 | 4.5 | Eu68 34%, Eu71 22%, Eu65 18% |
| up | 359 | −0.06 | 0.59 | 8.1 | Eu66 15%, Eu70 15%, Eu64 14% |
| down | 296 | −1.34 | 1.00 | 21.1 | Br15 8%, Br51 8%, Br27 8% |
| down | 297 | 3.39 | 0.00 | 23.4 | Zn8 11%, Zn2 9%, Zn4 8% |

The orbital that holds the hole, or part of it, spans 5.7 atoms and lies near the valence band's edge, so the hole has gone to the band. From this start the defect doesn't localise that carrier, so this isn't counted as a charge state of its own. The carrier is taken as free, which leaves out any weaker binding.

##### Charge 0

VASP printed this energy after each step of the relaxation, in eV, and then these last iterations.

```
   1 F= -.13653613E+04 E0= -.13653613E+04  d E =-.344724E-14  mag=    63.0000
   1 F= -.13659056E+04 E0= -.13659056E+04  d E =-.136591E+04  mag=    63.0000
   2 F= -.13659585E+04 E0= -.13659585E+04  d E =-.136596E+04  mag=    63.0000
   3 F= -.13659712E+04 E0= -.13659712E+04  d E =-.136597E+04  mag=    63.0000
   4 F= -.13659897E+04 E0= -.13659897E+04  d E =-.136599E+04  mag=    63.0000
   5 F= -.13659945E+04 E0= -.13659945E+04  d E =-.136599E+04  mag=    63.0000
   1 F= -.13659948E+04 E0= -.13659948E+04  d E =-.856918E-20  mag=    63.0000

       N       E                     dE             d eps       ncg     rms          rms(c)
DAV:   1    -0.136599467339E+04   -0.13660E+04   -0.22070E-03  1904   0.819E-01    0.116E-01
DAV:   2    -0.136599484856E+04   -0.17518E-03   -0.23360E-03  1872   0.125E-01    0.179E-01
DAV:   3    -0.136599482788E+04    0.20685E-04   -0.93486E-05  1008   0.107E-01    0.153E-01
DAV:   4    -0.136599475550E+04    0.72376E-04   -0.47574E-05   968   0.814E-02
   1 F= -.13659948E+04 E0= -.13659948E+04  d E =-.856918E-20  mag=    63.0000

  free  energy   TOTEN  =     -1365.99475550 eV
  energy  without entropy=    -1365.99475550  energy(sigma->0) =    -1365.99475550
```

At this charge every ion could keep its nominal one. It started from PET-MAD's structure, slightly shaken. In 7 steps F fell by 0.63 eV, E0 ended at −1365.9948 eV, and the largest force ended at 0.053 eV/Å. The cell's moment is 63.00 μB, against 56.00 without the defect. The relaxation and the second sampling of k took 155 min of wall time on 16 CPU cores.

Its atoms are Zn 1 to 8, Br 9 to 56, Ba 57 to 63 and Eu 64 to 72. These are the relaxed atoms nearest to the defect, and any others that moved far, with the moments that VASP found in their spheres.

| Atom | From the defect (Å) | Offset x, y, z (Å) | Moved (Å) | Moment (μB) |
|---|---|---|---|---|
| Eu64 (the defect's) | 0.00 | 0.00 0.00 0.00 | 0.07 | 6.66 |
| Br51 | 3.08 | −2.41 1.30 1.43 | 0.09 | −0.02 |
| Br28 | 3.08 | 1.27 2.39 1.47 | 0.09 | −0.02 |
| Br46 | 3.20 | −2.41 −1.22 −1.72 | 0.08 | −0.01 |
| Br12 | 3.21 | 2.15 −1.39 1.95 | 0.10 | −0.02 |
| Br20 | 3.25 | 1.30 −2.34 −1.84 | 0.22 | −0.01 |
| Br37 | 3.25 | −1.33 2.27 −1.92 | 0.11 | −0.01 |
| Br30 | 3.26 | 2.37 1.31 −1.81 | 0.16 | −0.01 |
| Br47 | 3.34 | −1.52 −2.27 1.93 | 0.09 | −0.02 |
| Zn3 | 4.05 | 0.83 2.95 −2.65 | 0.07 | 0.00 |
| Eu72 | 4.94 | −3.13 −0.27 3.82 | 0.02 | 6.66 |
| Zn2 | 4.97 | −2.47 −1.27 −4.12 | 0.03 | 0.00 |
| Br38 | 5.14 | −0.38 −0.59 −5.09 | 0.03 | −0.01 |
| Ba57 | 5.24 | 3.70 −3.70 0.00 | 0.06 | 0.00 |

VASP's levels round the last filled one were these, in eV.

```
 spin component 1
 k-point     1 :       0.2300    0.2700    0.2920
  band No.  band energies     occupation
    354       0.7163      1.00000
    355       0.7195      1.00000
    356       0.7210      1.00000
    357       0.7236      1.00000
    358       0.7323      1.00000
    359       0.7496      1.00000
    360       3.9401      0.00000
    361       4.1063      0.00000
    362       4.1506      0.00000
    363       4.3985      0.00000
    364       4.4449      0.00000
    365       4.5052      0.00000
 spin component 2
 k-point     1 :       0.2300    0.2700    0.2920
  band No.  band energies     occupation
    291      -0.8017      1.00000
    292      -0.7825      1.00000
    293      -0.7633      1.00000
    294      -0.7417      1.00000
    295      -0.6815      1.00000
    296      -0.6719      1.00000
    297       4.0609      0.00000
    298       4.2251      0.00000
    299       4.2687      0.00000
    300       4.4983      0.00000
    301       4.5648      0.00000
    302       4.6085      0.00000
```

The mean potential at the atoms differs from the perfect cell's so that +0.028 eV is added to each, and the perfect cell's highest filled level, 0.772 eV, is taken away. The shares are from VASP's projections on the atoms.

| Spin | Band | Level (eV) | Filling | Atoms spanned | Largest shares |
|---|---|---|---|---|---|
| up | 359 | 0.01 | 1.00 | 1.3 | Eu70 86%, Eu65 4%, Eu71 4% |
| up | 360 | 3.20 | 0.00 | 26.8 | Zn8 10%, Zn2 8%, Zn6 7% |
| down | 296 | −1.42 | 1.00 | 16 | Br27 14%, Br39 10%, Br51 9% |
| down | 297 | 3.32 | 0.00 | 25.1 | Zn8 10%, Zn2 8%, Zn6 8% |

E_defect − E_perfect = −1365.9948 − (−1354.0757) = −11.919 eV.

With the second sampling of k the same atoms gave this.

```
   1 F= -.13659979E+04 E0= -.13659979E+04  d E =-.920204E-33  mag=    62.9990
```

There the difference is −1365.9979 − (−1354.0778) = −11.920 eV. The error bar is √(0.001² + 0.006²), which is rounded to 0.01 eV.

Against the pure elements, with E_F = 0, E_f = −11.919 + (−26.193) − (−38.540) = 0.43 ± 0.01 eV. It becomes 0.43 + (−7.14) − (−6.72) = 0.01 eV when Br-rich and 0.43 + (−4.54) − (−4.12) = 0.01 eV when Br-poor.

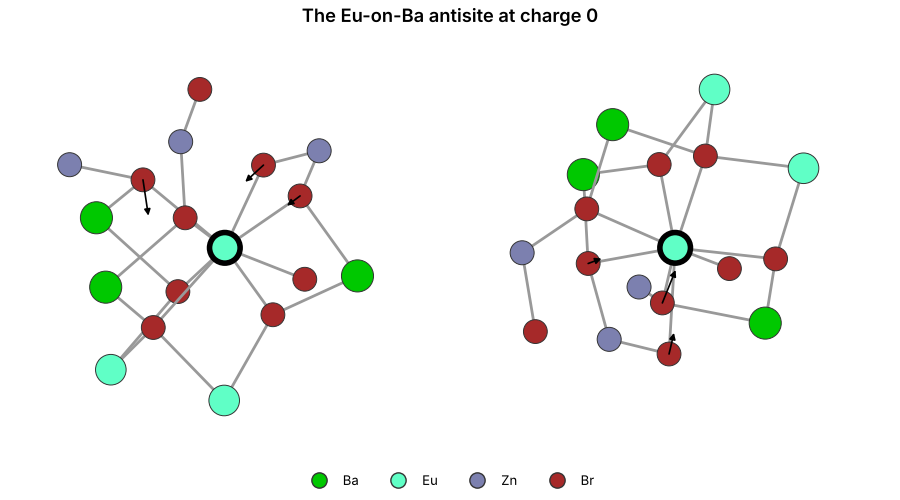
The relaxed atoms within 5.4 Å of the Eu-on-Ba antisite at charge 0, in two views. The defect's own atom has a thick black ring. An arrow starts at an atom's new place and shows the move that brought it there, 5 times enlarged, where that is over 0.1 Å.

##### Charge −1

VASP printed this energy after each step of the relaxation, in eV, and then these last iterations.

```
   1 F= -.13613523E+04 E0= -.13613523E+04  d E =-.167807E-10  mag=    63.9998
   1 F= -.13620326E+04 E0= -.13620326E+04  d E =-.236690E-09  mag=    64.0000
   1 F= -.13620326E+04 E0= -.13620326E+04  d E =-.243737E-09  mag=    64.0005
   1 F= -.13620514E+04 E0= -.13620514E+04  d E =-.136205E+04  mag=    64.0000
   2 F= -.13621192E+04 E0= -.13621192E+04  d E =-.136212E+04  mag=    63.9996
   3 F= -.13621285E+04 E0= -.13621285E+04  d E =-.136213E+04  mag=    63.9999
   4 F= -.13621371E+04 E0= -.13621371E+04  d E =-.136214E+04  mag=    64.0002
   5 F= -.13621398E+04 E0= -.13621398E+04  d E =-.136214E+04  mag=    64.0003
   6 F= -.13621581E+04 E0= -.13621581E+04  d E =-.136216E+04  mag=    64.0004
   7 F= -.13621441E+04 E0= -.13621441E+04  d E =-.136214E+04  mag=    63.9996
   8 F= -.13622411E+04 E0= -.13622411E+04  d E =-.136224E+04  mag=    64.0003
   9 F= -.13623089E+04 E0= -.13623089E+04  d E =-.136231E+04  mag=    64.0002
  10 F= -.13622961E+04 E0= -.13622961E+04  d E =-.136230E+04  mag=    64.0001
  11 F= -.13623503E+04 E0= -.13623503E+04  d E =-.136235E+04  mag=    64.0000
  12 F= -.13623628E+04 E0= -.13623628E+04  d E =-.136236E+04  mag=    64.0000
  13 F= -.13623699E+04 E0= -.13623699E+04  d E =-.136237E+04  mag=    64.0000
  14 F= -.13623738E+04 E0= -.13623738E+04  d E =-.136237E+04  mag=    64.0000
  15 F= -.13623761E+04 E0= -.13623761E+04  d E =-.136238E+04  mag=    64.0000
  16 F= -.13623772E+04 E0= -.13623772E+04  d E =-.136238E+04  mag=    64.0000
  17 F= -.13623825E+04 E0= -.13623825E+04  d E =-.136238E+04  mag=    64.0000
  18 F= -.13623834E+04 E0= -.13623834E+04  d E =-.136238E+04  mag=    64.0000
  19 F= -.13623921E+04 E0= -.13623921E+04  d E =-.136239E+04  mag=    64.0000
  20 F= -.13623627E+04 E0= -.13623627E+04  d E =-.136236E+04  mag=    64.0000
  21 F= -.13623895E+04 E0= -.13623895E+04  d E =-.136239E+04  mag=    64.0000
  22 F= -.13623896E+04 E0= -.13623896E+04  d E =-.136239E+04  mag=    64.0000
  23 F= -.13623905E+04 E0= -.13623905E+04  d E =-.136239E+04  mag=    64.0000
  24 F= -.13623715E+04 E0= -.13623715E+04  d E =-.136237E+04  mag=    64.0000
  25 F= -.13623937E+04 E0= -.13623937E+04  d E =-.136239E+04  mag=    64.0000
  26 F= -.13623982E+04 E0= -.13623982E+04  d E =-.136240E+04  mag=    64.0000
  27 F= -.13624010E+04 E0= -.13624010E+04  d E =-.136240E+04  mag=    64.0000
  28 F= -.13623978E+04 E0= -.13623978E+04  d E =-.136240E+04  mag=    64.0000
  29 F= -.13624000E+04 E0= -.13624000E+04  d E =-.136240E+04  mag=    64.0000
   1 F= -.13624009E+04 E0= -.13624009E+04  d E =-.517429E-44  mag=    64.0000

       N       E                     dE             d eps       ncg     rms          rms(c)
...
DAV:  10    -0.136240654424E+04    0.17106E-02   -0.17307E-03  1920   0.226E-01    0.105E+00
DAV:  11    -0.136240364902E+04    0.28952E-02   -0.13556E-03  1530   0.311E-01    0.708E-01
DAV:  12    -0.136240198726E+04    0.16618E-02   -0.32871E-03  2040   0.347E-01    0.693E-01
DAV:  13    -0.136240106061E+04    0.92664E-03   -0.22148E-03  1965   0.290E-01    0.741E-01
DAV:  14    -0.136240079545E+04    0.26517E-03   -0.16437E-03  1800   0.207E-01    0.560E-01
DAV:  15    -0.136240085959E+04   -0.64143E-04   -0.11974E-03  1275   0.126E-01
   1 F= -.13624009E+04 E0= -.13624009E+04  d E =-.517429E-44  mag=    64.0000

  free  energy   TOTEN  =     -1362.40085959 eV
  energy  without entropy=    -1362.40085959  energy(sigma->0) =    -1362.40085959
```

It has 1 electron more than the nominal charges would give. It started from the perfect crystal's positions, with the bonds round one or two ions bent to hold the extra charge, slightly shaken. In 33 steps F fell by 1.05 eV, E0 ended at −1362.4009 eV, and the largest force ended at 0.096 eV/Å. The cell's moment is 64.00 μB, against 56.00 without the defect. The last 31 of those steps, a run of their own, and the second sampling of k took 144 min of wall time on 60 CPU cores.

Its atoms are Zn 1 to 8, Br 9 to 56, Ba 57 to 63 and Eu 64 to 72. These are the relaxed atoms nearest to the defect, and any others that moved far, with the moments that VASP found in their spheres.

| Atom | From the defect (Å) | Offset x, y, z (Å) | Moved (Å) | Moment (μB) |
|---|---|---|---|---|
| Eu64 (the defect's) | 0.00 | 0.00 0.00 0.00 | 0.05 | 6.66 |
| Br28 | 3.04 | 1.06 2.54 1.29 | 0.37 | −0.02 |
| Br51 | 3.07 | −2.48 1.21 1.35 | 0.23 | −0.02 |
| Br46 | 3.18 | −2.39 −1.24 −1.70 | 0.10 | −0.01 |
| Br12 | 3.18 | 2.16 −1.36 1.90 | 0.18 | −0.02 |
| Br20 | 3.24 | 1.32 −2.29 −1.88 | 0.13 | −0.01 |
| Br30 | 3.26 | 2.37 1.30 −1.82 | 0.16 | −0.01 |
| Br37 | 3.26 | −1.36 2.24 −1.95 | 0.14 | −0.01 |
| Br47 | 3.31 | −1.52 −2.26 1.88 | 0.18 | −0.02 |
| Zn3 | 4.02 | 0.82 2.95 −2.61 | 0.10 | 0.00 |
| Eu72 | 4.91 | −3.03 −0.24 3.86 | 0.09 | 6.66 |
| Zn2 | 4.92 | −2.45 −1.23 −4.09 | 0.05 | 0.00 |
| Br38 | 5.10 | −0.34 −0.58 −5.05 | 0.08 | −0.01 |
| Eu71 | 5.18 | 0.55 −3.43 3.83 | 0.13 | 6.66 |
| Br14 | 5.50 | 2.32 1.53 4.75 | 0.58 | 0.04 |
| Zn8 | 6.48 | 0.29 0.78 6.43 | 0.29 | 0.33 |
| Br22 | 8.20 | 4.89 6.46 −1.22 | 0.52 | 0.08 |

VASP's levels round the last filled one were these, in eV.

```
 spin component 1
 k-point     1 :       0.2300    0.2700    0.2920
  band No.  band energies     occupation
    355       0.8292      1.00000
    356       0.8415      1.00000
    357       0.8495      1.00000
    358       0.8546      1.00000
    359       0.8825      1.00000
    360       2.7397      1.00000
    361       3.9718      0.00000
    362       4.1023      0.00000
    363       4.3154      0.00000
    364       4.3737      0.00000
    365       4.4681      0.00000
    366       4.5282      0.00000
 spin component 2
 k-point     1 :       0.2300    0.2700    0.2920
  band No.  band energies     occupation
    291      -0.8012      1.00000
    292      -0.7498      1.00000
    293      -0.7119      1.00000
    294      -0.6821      1.00000
    295      -0.6488      1.00000
    296      -0.6125      1.00000
    297       3.6499      0.00000
    298       4.0953      0.00000
    299       4.2185      0.00000
    300       4.4384      0.00000
    301       4.4710      0.00000
    302       4.5667      0.00000
```

The mean potential at the atoms differs from the perfect cell's so that +0.009 eV is added to each, and the perfect cell's highest filled level, 0.772 eV, is taken away. The shares are from VASP's projections on the atoms.

| Spin | Band | Level (eV) | Filling | Atoms spanned | Largest shares |
|---|---|---|---|---|---|
| up | 359 | 0.12 | 1.00 | 2 | Eu66 61%, Eu69 35% |
| up | 360 | 1.98 | 1.00 | 3.4 | Zn8 50%, Br22 14%, Br14 12% |
| up | 361 | 3.21 | 0.00 | 19.8 | Zn2 13%, Zn4 13%, Zn6 7% |
| down | 296 | −1.37 | 1.00 | 9.2 | Br53 24%, Br51 13%, Br14 12% |
| down | 297 | 2.89 | 0.00 | 3.5 | Zn8 50%, Br22 11%, Br14 9% |

The extra carrier sits on Zn8, 6.5 Å away, so this state is a polaron at a distance from the defect, and a nearer ion might bind it more strongly.

VASP's potentials at the atoms were these, in eV.

```
       1 -43.6385       2 -43.7993       3 -43.5953       4 -43.8020       5 -43.6434
       6 -43.8029       7 -43.6788       8 -42.3961       9 -69.4343      10 -69.2730
      11 -69.0111      12 -68.9463      13 -69.1519      14 -68.6194      15 -68.6804
      16 -68.6814      17 -69.2918      18 -69.0584      19 -69.4847      20 -69.2860
      21 -69.2963      22 -68.5287      23 -68.9183      24 -68.9589      25 -69.1412
      26 -69.3477      27 -68.6248      28 -68.5940      29 -69.3344      30 -69.0545
      31 -69.4898      32 -69.2072      33 -69.3644      34 -69.2819      35 -68.9947
      36 -68.9974      37 -69.1282      38 -69.3694      39 -68.6555      40 -68.6597
      41 -69.3093      42 -69.0606      43 -69.4696      44 -69.3370      45 -69.3190
      46 -69.2787      47 -68.9894      48 -68.9504      49 -69.1840      50 -69.3355
      51 -68.6272      52 -68.6914      53 -68.6772      54 -69.1094      55 -68.8825
      56 -69.3175      57 -43.7347      58 -43.7594      59 -43.5572      60 -43.7357
      61 -43.7635      62 -43.6456      63 -43.7589      64 -45.5239      65 -45.5645
      66 -45.3025      67 -45.4711      68 -45.4991      69 -45.3151      70 -45.5019
      71 -45.4631      72 -45.3543
```

The point-charge model gives +0.214 eV for the images. Beyond 6.38 Å the 38 far atoms' potentials differ from the model's by −0.048 V, with a scatter of 0.249 V. So E_corr = 0.214 − (−1)(−0.048) = +0.166 eV.

E_defect − E_perfect = −1362.4009 − (−1354.0757) = −8.325 eV.

With the second sampling of k the same atoms gave this.

```
   1 F= -.13624167E+04 E0= -.13624167E+04  d E =-.294356E-28  mag=    64.0001
```

There the difference is −1362.4167 − (−1354.0778) = −8.339 eV. The error bar is √(0.014² + 0.249² + 0.004²), which is rounded to 0.25 eV.

Against the pure elements, with E_F = 0, E_f = −8.325 + (0.166) + (−26.193) − (−38.540) + (−1)(0.771) = 3.42 ± 0.25 eV. It becomes 3.42 + (−7.14) − (−6.72) = 3.00 eV when Br-rich and 3.42 + (−4.54) − (−4.12) = 3.00 eV when Br-poor.

##### Its transition levels

Of these states, that at 0 is lowest for every Fermi level in the gap.

#### The Eu-on-Zn antisite, on site Zn2

##### Charge 0

VASP printed this energy after each step of the relaxation, in eV, and then these last iterations.

```
   1 F= -.13860680E+04 E0= -.13860680E+04  d E =-.971351E-37  mag=    63.0000
   1 F= -.13870645E+04 E0= -.13870645E+04  d E =-.169174E-11  mag=    63.0000
   1 F= -.13871843E+04 E0= -.13871843E+04  d E =-.549168E-15  mag=    63.0000
   1 F= -.13871755E+04 E0= -.13871755E+04  d E =-.769654E-16  mag=    63.0000
   1 F= -.13872215E+04 E0= -.13872215E+04  d E =-.161690E-21  mag=    63.0000
   1 F= -.13871305E+04 E0= -.13871305E+04  d E =-.121792E-19  mag=    63.0000
   1 F= -.13871307E+04 E0= -.13871307E+04  d E =-.193402E-15  mag=    63.0000
   1 F= -.13872419E+04 E0= -.13872419E+04  d E =-.138724E+04  mag=    63.0000
   2 F= -.13872472E+04 E0= -.13872472E+04  d E =-.138725E+04  mag=    63.0000
   3 F= -.13872541E+04 E0= -.13872541E+04  d E =-.138725E+04  mag=    63.0000
   4 F= -.13872521E+04 E0= -.13872521E+04  d E =-.138725E+04  mag=    63.0000
   5 F= -.13872507E+04 E0= -.13872507E+04  d E =-.138725E+04  mag=    63.0000
   6 F= -.13872520E+04 E0= -.13872520E+04  d E =-.138725E+04  mag=    63.0000
   7 F= -.13872533E+04 E0= -.13872533E+04  d E =-.138725E+04  mag=    63.0000
   8 F= -.13872548E+04 E0= -.13872548E+04  d E =-.138725E+04  mag=    63.0000
   9 F= -.13872519E+04 E0= -.13872519E+04  d E =-.138725E+04  mag=    63.0000
  10 F= -.13872538E+04 E0= -.13872538E+04  d E =-.138725E+04  mag=    63.0000
  11 F= -.13872511E+04 E0= -.13872511E+04  d E =-.138725E+04  mag=    63.0000
  12 F= -.13872556E+04 E0= -.13872556E+04  d E =-.138726E+04  mag=    63.0000
   1 F= -.13872538E+04 E0= -.13872538E+04  d E =-.234433E-14  mag=    63.0000

       N       E                     dE             d eps       ncg     rms          rms(c)
...
DAV:   8    -0.138726120098E+04    0.27570E-02   -0.42831E-03  2040   0.219E-01    0.175E+00
DAV:   9    -0.138725873908E+04    0.24619E-02   -0.52312E-03  2160   0.332E-01    0.115E+00
DAV:  10    -0.138725610189E+04    0.26372E-02   -0.30226E-03  2010   0.375E-01    0.858E-01
DAV:  11    -0.138725404804E+04    0.20539E-02   -0.55228E-03  2400   0.373E-01    0.651E-01
DAV:  12    -0.138725378106E+04    0.26698E-03   -0.34228E-03  2250   0.206E-01    0.537E-01
DAV:  13    -0.138725382088E+04   -0.39825E-04   -0.92805E-04  1320   0.101E-01
   1 F= -.13872538E+04 E0= -.13872538E+04  d E =-.234433E-14  mag=    63.0000

  free  energy   TOTEN  =     -1387.25382088 eV
  energy  without entropy=    -1387.25382088  energy(sigma->0) =    -1387.25382088
```

At this charge every ion could keep its nominal one. It started from PET-MAD's structure, slightly shaken. In 20 steps F fell by 1.19 eV, E0 ended at −1387.2538 eV, and the largest force ended at 0.097 eV/Å. The cell's moment is 63.00 μB, against 56.00 without the defect. The last 14 of those steps, a run of their own, and the second sampling of k took 44 min of wall time on 60 CPU cores.

Its atoms are Zn 1 to 7, Br 8 to 55, Ba 56 to 63 and Eu 64 to 72. These are the relaxed atoms nearest to the defect, and any others that moved far, with the moments that VASP found in their spheres.

| Atom | From the defect (Å) | Offset x, y, z (Å) | Moved (Å) | Moment (μB) |
|---|---|---|---|---|
| Eu64 (the defect's) | 0.00 | 0.00 0.00 0.00 | 1.21 | 6.66 |
| Br45 | 2.88 | −1.06 0.92 2.52 | 0.48 | −0.02 |
| Br18 | 2.89 | −2.03 −1.87 −0.86 | 0.50 | −0.03 |
| Br37 | 2.89 | 1.61 1.66 −1.73 | 0.68 | −0.03 |
| Br16 | 3.11 | −2.11 1.86 −1.32 | 0.52 | −0.03 |
| Br32 | 3.31 | 1.99 −2.37 −1.17 | 0.38 | −0.02 |
| Br19 | 3.36 | 2.85 −0.20 1.77 | 0.20 | −0.01 |
| Br48 | 3.57 | 0.10 −3.00 1.93 | 0.23 | 0.00 |
| Zn1 | 3.66 | 2.33 −2.52 1.26 | 0.08 | 0.00 |
| Eu65 | 4.55 | −0.46 −3.61 −2.73 | 0.18 | 6.66 |
| Eu70 | 4.55 | 3.62 −0.29 −2.75 | 0.20 | 6.66 |
| Ba56 | 4.74 | 1.57 2.03 3.99 | 0.20 | 0.00 |
| Br36 | 4.74 | 0.25 4.33 1.93 | 0.08 | 0.00 |
| Eu67 | 4.75 | −0.31 3.98 −2.57 | 0.12 | 6.66 |

VASP's levels round the last filled one were these, in eV.

```
 spin component 1
 k-point     1 :       0.2300    0.2700    0.2920
  band No.  band energies     occupation
    353       0.9030      1.00000
    354       0.9069      1.00000
    355       0.9133      1.00000
    356       0.9255      1.00000
    357       0.9268      1.00000
    358       0.9501      1.00000
    359       4.0534      0.00000
    360       4.1864      0.00000
    361       4.3305      0.00000
    362       4.4249      0.00000
    363       4.5509      0.00000
    364       4.6002      0.00000
 spin component 2
 k-point     1 :       0.2300    0.2700    0.2920
  band No.  band energies     occupation
    290      -0.7149      1.00000
    291      -0.6903      1.00000
    292      -0.6418      1.00000
    293      -0.6116      1.00000
    294      -0.5894      1.00000
    295      -0.5156      1.00000
    296       4.1530      0.00000
    297       4.2922      0.00000
    298       4.4242      0.00000
    299       4.5215      0.00000
    300       4.6732      0.00000
    301       4.7145      0.00000
```

The mean potential at the atoms differs from the perfect cell's so that −0.063 eV is added to each, and the perfect cell's highest filled level, 0.772 eV, is taken away. The shares are from VASP's projections on the atoms.

| Spin | Band | Level (eV) | Filling | Atoms spanned | Largest shares |
|---|---|---|---|---|---|
| up | 358 | 0.12 | 1.00 | 2.1 | Eu67 67%, Eu70 14%, Eu66 8% |
| up | 359 | 3.22 | 0.00 | 22.3 | Zn5 12%, Zn3 10%, Zn7 9% |
| down | 295 | −1.35 | 1.00 | 6.7 | Br14 26%, Br16 25%, Br41 12% |
| down | 296 | 3.32 | 0.00 | 20.9 | Zn5 12%, Zn7 9%, Zn3 9% |

E_defect − E_perfect = −1387.2538 − (−1354.0757) = −33.178 eV.

With the second sampling of k the same atoms gave this.

```
   1 F= -.13872652E+04 E0= -.13872652E+04  d E =-.141956E-11  mag=    62.9988
```

There the difference is −1387.2652 − (−1354.0778) = −33.187 eV. The error bar is √(0.009² + 0.005²), which is rounded to 0.01 eV.

Against the pure elements, with E_F = 0, E_f = −33.178 − (−38.540) + (−8.562) = −3.20 ± 0.01 eV. It becomes −3.20 − (−6.72) + (−2.58) = 0.94 eV when Br-rich and −3.20 − (−4.12) + (0.02) = 0.94 eV when Br-poor.

##### Charge −1

VASP printed this energy after each step of the relaxation, in eV, and then these last iterations.

```
   1 F= -.13810184E+04 E0= -.13810184E+04  d E =-.125558E-04  mag=    64.0000
   1 F= -.13826246E+04 E0= -.13826246E+04  d E =-.784522E-05  mag=    64.0000
   1 F= -.13829147E+04 E0= -.13829147E+04  d E =-.774574E-06  mag=    64.0000
   1 F= -.13829863E+04 E0= -.13829863E+04  d E =-.160142E-05  mag=    63.9878
   1 F= -.13830327E+04 E0= -.13830327E+04  d E =-.210459E-05  mag=    64.0000
   1 F= -.13830587E+04 E0= -.13830587E+04  d E =-.917869E-06  mag=    64.0000
   1 F= -.13830732E+04 E0= -.13830732E+04  d E =-.467431E-07  mag=    64.0000
   1 F= -.13831324E+04 E0= -.13831324E+04  d E =-.981280E-16  mag=    64.0000
   1 F= -.13830171E+04 E0= -.13830171E+04  d E =-.555629E-15  mag=    62.0005
   1 F= -.13832062E+04 E0= -.13832062E+04  d E =-.834530E-14  mag=    62.0000
   1 F= -.13832916E+04 E0= -.13832916E+04  d E =-.266155E-16  mag=    64.0000
   1 F= -.13833501E+04 E0= -.13833501E+04  d E =-.311233E-31  mag=    64.0000
   1 F= -.13833735E+04 E0= -.13833735E+04  d E =-.523829E-47  mag=    64.0000
   1 F= -.13833723E+04 E0= -.13833723E+04  d E =-.113213E-15  mag=    64.0000
   1 F= -.13833819E+04 E0= -.13833819E+04  d E =-.679261E-23  mag=    64.0000
   1 F= -.13833990E+04 E0= -.13833990E+04  d E =-.656333E-18  mag=    64.0000
   1 F= -.13832884E+04 E0= -.13832884E+04  d E =-.343301E-20  mag=    62.0000
   1 F= -.13833899E+04 E0= -.13833899E+04  d E =-.780071E-65  mag=    62.0000
   1 F= -.13834034E+04 E0= -.13834034E+04  d E =-.845340E-21  mag=    62.0000
   1 F= -.13834013E+04 E0= -.13834013E+04  d E =-.456734E-23  mag=    62.0000
   1 F= -.13834172E+04 E0= -.13834172E+04  d E =-.210714E-28  mag=    62.0000
   1 F= -.13833628E+04 E0= -.13833628E+04  d E =-.963646E-21  mag=    62.0000
   1 F= -.13834284E+04 E0= -.13834284E+04  d E =-.953070E-32  mag=    62.0000
   1 F= -.13834412E+04 E0= -.13834412E+04  d E =-.167338E-50  mag=    62.0000

       N       E                     dE             d eps       ncg     rms          rms(c)
...
DAV:  15    -0.138344638986E+04    0.90007E-03   -0.24750E-04  1230   0.142E-01    0.836E-01
DAV:  16    -0.138344441477E+04    0.19751E-02   -0.13575E-03  1890   0.288E-01    0.611E-01
DAV:  17    -0.138344215752E+04    0.22572E-02   -0.20915E-03  1980   0.467E-01    0.453E-01
DAV:  18    -0.138344117650E+04    0.98102E-03   -0.36128E-03  2145   0.360E-01    0.391E-01
DAV:  19    -0.138344136622E+04   -0.18973E-03   -0.28597E-03  2040   0.153E-01    0.250E-01
DAV:  20    -0.138344122538E+04    0.14085E-03   -0.11265E-04  1065   0.144E-01
   1 F= -.13834412E+04 E0= -.13834412E+04  d E =-.167338E-50  mag=    62.0000

  free  energy   TOTEN  =     -1383.44122538 eV
  energy  without entropy=    -1383.44122538  energy(sigma->0) =    -1383.44122538
```

It has 1 electron more than the nominal charges would give. It started from the perfect crystal's positions, with the bonds round one or two ions bent to hold the extra charge, slightly shaken. In 24 steps F fell by 2.42 eV, E0 ended at −1383.4412 eV, and the largest force ended at 0.174 eV/Å. The cell's moment is 62.00 μB, against 56.00 without the defect. The relaxation and the second sampling of k took 309 min of wall time on 60 CPU cores.

Its atoms are Zn 1 to 7, Br 8 to 55, Ba 56 to 63 and Eu 64 to 72. These are the relaxed atoms nearest to the defect, and any others that moved far, with the moments that VASP found in their spheres.

| Atom | From the defect (Å) | Offset x, y, z (Å) | Moved (Å) | Moment (μB) |
|---|---|---|---|---|
| Eu64 (the defect's) | 0.00 | 0.00 0.00 0.00 | 0.66 | 6.66 |
| Br45 | 2.84 | −0.14 −0.53 2.79 | 0.79 | −0.02 |
| Br37 | 2.89 | 2.25 0.36 −1.79 | 0.55 | −0.03 |
| Br16 | 2.90 | −1.72 1.14 −2.03 | 0.62 | −0.03 |
| Br18 | 2.94 | −0.84 −2.63 −1.02 | 0.14 | −0.03 |
| Br36 | 3.37 | 1.13 2.73 1.61 | 0.39 | −0.01 |
| Br41 | 3.72 | −2.58 2.07 1.70 | 0.18 | 0.00 |
| Eu67 | 4.14 | 0.68 2.96 −2.81 | 0.23 | 6.66 |
| Br55 | 4.32 | −3.61 −1.65 1.70 | 0.03 | 0.00 |
| Eu66 | 4.45 | −3.12 −1.52 −2.79 | 0.08 | 6.66 |
| Br19 | 4.47 | 3.79 −1.57 1.79 | 0.18 | 0.00 |
| Ba56 | 4.76 | 2.59 0.65 3.94 | 0.20 | 0.00 |
| Br30 | 4.83 | −0.88 4.66 −0.89 | 0.26 | −0.08 |
| Br32 | 4.95 | 2.97 −3.76 −1.23 | 0.30 | −0.02 |
| Br51 | 5.49 | 0.95 1.31 −5.25 | 0.42 | −0.01 |
| Br14 | 5.98 | −2.68 −0.11 −5.34 | 0.37 | −0.01 |
| Zn3 | 6.81 | 0.62 6.77 −0.27 | 0.54 | −0.33 |
| Br39 | 7.12 | −3.88 3.38 4.92 | 0.41 | −0.01 |
| Br49 | 7.77 | 2.25 −7.20 −1.87 | 0.66 | −0.09 |

These pairs are much closer than any of their kind in the perfect crystal: Eu–Eu at 4.14 Å.

VASP's levels round the last filled one were these, in eV.

```
 spin component 1
 k-point     1 :       0.2300    0.2700    0.2920
  band No.  band energies     occupation
    353       0.9514      1.00000
    354       0.9607      1.00000
    355       0.9684      1.00000
    356       0.9727      1.00000
    357       0.9812      1.00000
    358       1.0110      1.00000
    359       3.7617      0.00000
    360       4.1246      0.00000
    361       4.2313      0.00000
    362       4.3406      0.00000
    363       4.4287      0.00000
    364       4.4829      0.00000
 spin component 2
 k-point     1 :       0.2300    0.2700    0.2920
  band No.  band energies     occupation
    291      -0.6867      1.00000
    292      -0.6495      1.00000
    293      -0.5915      1.00000
    294      -0.5718      1.00000
    295      -0.4798      1.00000
    296       2.8300      1.00000
    297       4.2222      0.00000
    298       4.4219      0.00000
    299       4.4623      0.00000
    300       4.5567      0.00000
    301       4.6205      0.00000
    302       4.6832      0.00000
```

The mean potential at the atoms differs from the perfect cell's so that −0.091 eV is added to each, and the perfect cell's highest filled level, 0.772 eV, is taken away. The shares are from VASP's projections on the atoms.

| Spin | Band | Level (eV) | Filling | Atoms spanned | Largest shares |
|---|---|---|---|---|---|
| up | 355 | 0.11 | 1.00 | 2.1 | Eu65 62%, Eu72 30%, Eu68 4% |
| up | 356 | 0.11 | 1.00 | 2.2 | Eu65 58%, Eu72 35% |
| up | 357 | 0.12 | 1.00 | 1.6 | Eu65 78%, Eu72 18% |
| up | 358 | 0.15 | 1.00 | 1.8 | Eu65 71%, Eu72 23% |
| up | 359 | 2.90 | 0.00 | 3.9 | Zn3 48%, Br33 9%, Br49 9% |
| down | 296 | 1.97 | 1.00 | 3.1 | Zn3 52%, Br49 14%, Br33 12% |
| down | 297 | 3.36 | 0.00 | 16.4 | Zn5 17%, Zn7 12%, Zn2 6% |

The extra carrier sits on Zn3, 6.8 Å away, so this state is a polaron at a distance from the defect, and a nearer ion might bind it more strongly.

VASP's potentials at the atoms were these, in eV.

```
       1 -43.5969       2 -43.6870       3 -42.2257       4 -43.6349       5 -43.7553
       6 -43.5317       7 -43.7179       8 -69.2351       9 -69.2341      10 -68.8864
      11 -69.0393      12 -69.1166      13 -69.2949      14 -68.4938      15 -68.5743
      16 -68.7800      17 -69.0764      18 -68.8719      19 -69.3416      20 -69.2680
      21 -69.2193      22 -68.9393      23 -68.7759      24 -69.0650      25 -69.3406
      26 -68.5316      27 -68.6891      28 -68.5146      29 -69.0512      30 -68.7424
      31 -69.2600      32 -69.2179      33 -68.5182      34 -68.9055      35 -68.7892
      36 -69.4947      37 -68.8742      38 -68.6220      39 -68.5093      40 -69.2303
      41 -69.2172      42 -69.4582      43 -69.2000      44 -69.2797      45 -68.8287
      46 -68.7294      47 -68.9430      48 -69.0481      49 -68.4559      50 -68.6292
      51 -68.5913      52 -69.2249      53 -68.9551      54 -69.3823      55 -69.2355
      56 -43.6261      57 -43.7303      58 -43.5245      59 -43.6837      60 -43.5998
      61 -43.6460      62 -43.6009      63 -43.4684      64 -45.4227      65 -45.1759
      66 -45.3160      67 -45.2753      68 -45.2508      69 -45.3725      70 -45.2846
      71 -45.3843      72 -45.2034
```

The point-charge model gives +0.214 eV for the images. Beyond 6.38 Å the 34 far atoms' potentials differ from the model's by −0.187 V, with a scatter of 0.327 V. So E_corr = 0.214 − (−1)(−0.187) = +0.027 eV.

E_defect − E_perfect = −1383.4412 − (−1354.0757) = −29.366 eV.

With the second sampling of k the same atoms gave this.

```
   1 F= -.13834545E+04 E0= -.13834545E+04  d E =-.219257E-11  mag=    61.9941
```

There the difference is −1383.4545 − (−1354.0778) = −29.377 eV. The error bar is √(0.011² + 0.327² + 0.035²), which is rounded to 0.33 eV.

Against the pure elements, with E_F = 0, E_f = −29.366 + (0.027) − (−38.540) + (−8.562) + (−1)(0.771) = −0.13 ± 0.33 eV. It becomes −0.13 − (−6.72) + (−2.58) = 4.01 eV when Br-rich and −0.13 − (−4.12) + (0.02) = 4.01 eV when Br-poor.

##### Its transition levels

Of these states, that at 0 is lowest for every Fermi level in the gap. This leaves out charge +1, for which no run reached a usable energy, and which could add a level.

#### The Zn vacancy, on site Zn2

##### Charge −2

VASP printed this energy after each step of the relaxation, in eV, and then these last iterations.

```
   1 F= -.13402428E+04 E0= -.13402428E+04  d E =-.465214E-20  mag=    56.0000
   1 F= -.13409702E+04 E0= -.13409702E+04  d E =-.134097E+04  mag=    56.0000
   2 F= -.13410964E+04 E0= -.13410964E+04  d E =-.134110E+04  mag=    56.0000
   3 F= -.13411286E+04 E0= -.13411286E+04  d E =-.134113E+04  mag=    56.0000
   4 F= -.13411404E+04 E0= -.13411404E+04  d E =-.134114E+04  mag=    56.0000
   5 F= -.13411492E+04 E0= -.13411492E+04  d E =-.134115E+04  mag=    56.0000
   6 F= -.13411498E+04 E0= -.13411498E+04  d E =-.134115E+04  mag=    56.0000
   7 F= -.13411447E+04 E0= -.13411447E+04  d E =-.134114E+04  mag=    56.0000
   8 F= -.13411476E+04 E0= -.13411476E+04  d E =-.134115E+04  mag=    56.0000
   9 F= -.13411449E+04 E0= -.13411449E+04  d E =-.134114E+04  mag=    56.0000
  10 F= -.13411516E+04 E0= -.13411516E+04  d E =-.134115E+04  mag=    56.0000
  11 F= -.13411367E+04 E0= -.13411367E+04  d E =-.134114E+04  mag=    56.0000
  12 F= -.13411527E+04 E0= -.13411527E+04  d E =-.134115E+04  mag=    56.0000
   1 F= -.13411528E+04 E0= -.13411528E+04  d E =-.329384E-12  mag=    56.0000

       N       E                     dE             d eps       ncg     rms          rms(c)
DAV:   1    -0.134115276818E+04   -0.13412E+04   -0.16360E-04  1016   0.170E-01    0.221E-02
DAV:   2    -0.134115280120E+04   -0.33018E-04   -0.35628E-04  1096   0.106E-01    0.326E-02
DAV:   3    -0.134115280696E+04   -0.57643E-05   -0.84281E-05   888   0.628E-02    0.251E-02
DAV:   4    -0.134115281374E+04   -0.67840E-05   -0.60285E-05   872   0.718E-02
   1 F= -.13411528E+04 E0= -.13411528E+04  d E =-.329384E-12  mag=    56.0000

  free  energy   TOTEN  =     -1341.15281374 eV
  energy  without entropy=    -1341.15281374  energy(sigma->0) =    -1341.15281374
```

At this charge every ion could keep its nominal one. It started from the perfect crystal's positions, slightly shaken. In 14 steps F fell by 0.91 eV, E0 ended at −1341.1528 eV, and the largest force ended at 0.044 eV/Å. The cell's moment is 56.00 μB, against 56.00 without the defect. The relaxation and the second sampling of k took 137 min of wall time on 16 CPU cores.

Its atoms are Zn 1 to 7, Br 8 to 55, Ba 56 to 63 and Eu 64 to 71. These are the relaxed atoms nearest to the defect, and any others that moved far, with the moments that VASP found in their spheres.

| Atom | From the defect (Å) | Offset x, y, z (Å) | Moved (Å) | Moment (μB) |
|---|---|---|---|---|
| Br18 | 2.41 | −0.85 −2.18 −0.56 | 0.04 | −0.03 |
| Br37 | 2.47 | 2.11 0.66 −1.10 | 0.19 | −0.03 |
| Br45 | 2.49 | 0.04 0.00 2.49 | 0.10 | 0.00 |
| Br16 | 2.71 | −1.76 1.60 −1.30 | 0.30 | −0.03 |
| Eu66 | 3.80 | 0.63 3.03 −2.20 | 0.31 | 6.66 |
| Eu65 | 3.83 | −2.98 −0.94 −2.22 | 0.24 | 6.66 |
| Br41 | 4.36 | −2.61 2.70 2.22 | 0.02 | 0.00 |
| Br55 | 4.38 | −3.70 −1.08 2.08 | 0.05 | 0.00 |
| Br36 | 4.44 | 1.13 3.67 2.25 | 0.09 | 0.00 |
| Br19 | 4.59 | 3.94 −1.10 2.08 | 0.06 | 0.00 |
| Br48 | 4.68 | 1.06 −4.04 2.13 | 0.08 | 0.00 |
| Eu64 | 4.75 | 0.48 −4.16 −2.24 | 0.15 | 6.66 |
| Zn1 | 4.80 | 3.20 −3.28 1.43 | 0.08 | 0.00 |
| Ba63 | 4.81 | −1.28 −2.37 3.99 | 0.15 | 0.00 |

VASP's levels round the last filled one were these, in eV.

```
 spin component 1
 k-point     1 :       0.2300    0.2700    0.2920
  band No.  band energies     occupation
    342       0.9940      1.00000
    343       1.0089      1.00000
    344       1.0146      1.00000
    345       1.0346      1.00000
    346       1.0440      1.00000
    347       1.0543      1.00000
    348       3.8967      0.00000
    349       4.0384      0.00000
    350       4.2170      0.00000
    351       4.3327      0.00000
    352       4.3934      0.00000
    353       4.4629      0.00000
 spin component 2
 k-point     1 :       0.2300    0.2700    0.2920
  band No.  band energies     occupation
    286      -0.4934      1.00000
    287      -0.3651      1.00000
    288      -0.3298      1.00000
    289      -0.2707      1.00000
    290      -0.2010      1.00000
    291      -0.1359      1.00000
    292       4.0000      0.00000
    293       4.1340      0.00000
    294       4.2950      0.00000
    295       4.3984      0.00000
    296       4.4805      0.00000
    297       4.5293      0.00000
```

The mean potential at the atoms differs from the perfect cell's so that +0.048 eV is added to each, and the perfect cell's highest filled level, 0.772 eV, is taken away. The shares are from VASP's projections on the atoms.

| Spin | Band | Level (eV) | Filling | Atoms spanned | Largest shares |
|---|---|---|---|---|---|
| up | 342 | 0.27 | 1.00 | 1.4 | Eu66 81%, Eu65 17% |
| up | 343 | 0.28 | 1.00 | 1.2 | Eu66 90%, Eu65 7% |
| up | 344 | 0.29 | 1.00 | 2.1 | Eu65 52%, Eu66 44% |
| up | 345 | 0.31 | 1.00 | 2.1 | Eu66 53%, Eu65 43% |
| up | 346 | 0.32 | 1.00 | 1.9 | Eu66 67%, Eu65 30% |
| up | 347 | 0.33 | 1.00 | 1.6 | Eu66 75%, Eu65 20% |
| up | 348 | 3.17 | 0.00 | 17.8 | Zn5 15%, Zn7 12%, Zn3 6% |
| down | 291 | −0.86 | 1.00 | 3.2 | Br45 50%, Br18 20%, Br16 15% |
| down | 292 | 3.28 | 0.00 | 17.2 | Zn5 15%, Zn7 12%, Zn3 8% |

VASP's potentials at the atoms were these, in eV.

```
       1 -43.7208       2 -43.7179       3 -43.9122       4 -43.7826       5 -43.9413
       6 -43.7095       7 -43.9249       8 -69.3962       9 -69.3878      10 -68.9935
      11 -68.9262      12 -69.2833      13 -69.4194      14 -68.6099      15 -68.8352
      16 -67.8979      17 -69.1604      18 -68.0322      19 -69.3489      20 -69.5039
      21 -69.3922      22 -68.9784      23 -69.1754      24 -69.2601      25 -69.5069
      26 -68.8108      27 -68.7166      28 -69.4213      29 -69.1443      30 -69.5180
      31 -69.4311      32 -69.4113      33 -69.3840      34 -69.0455      35 -69.0474
      36 -69.1665      37 -67.9658      38 -68.6922      39 -68.7164      40 -69.4102
      41 -69.1688      42 -69.5858      43 -69.4296      44 -69.3517      45 -67.7151
      46 -69.0372      47 -68.8885      48 -69.2079      49 -69.4490      50 -68.7377
      51 -68.5698      52 -69.4548      53 -69.1232      54 -69.6215      55 -69.2813
      56 -43.5487      57 -43.8655      58 -43.8461      59 -43.8592      60 -43.7457
      61 -43.8246      62 -43.8279      63 -43.5265      64 -45.3726      65 -45.1610
      66 -45.1282      67 -45.6252      68 -45.6771      69 -45.3094      70 -45.5872
      71 -45.5799
```

The point-charge model gives +0.857 eV for the images. Beyond 6.38 Å the 36 far atoms' potentials differ from the model's by +0.041 V, with a scatter of 0.042 V. So E_corr = 0.857 − (−2)(0.041) = +0.939 eV.

E_defect − E_perfect = −1341.1528 − (−1354.0757) = 12.923 eV.

With the second sampling of k the same atoms gave this.

```
   1 F= -.13411529E+04 E0= -.13411529E+04  d E =-.482187E-12  mag=    56.0003
```

There the difference is −1341.1529 − (−1354.0778) = 12.925 eV. The error bar is √(0.002² + 0.083² + 0.006²), which is rounded to 0.09 eV.

Against the pure elements, with E_F = 0, E_f = 12.923 + (0.939) + (−8.562) + (−2)(0.771) = 3.76 ± 0.09 eV. It becomes 3.76 + (−2.58) = 1.18 eV when Br-rich and 3.76 + (0.02) = 3.78 eV when Br-poor.

#### The Zn interstitial, from void 6

##### Charge +2, from void 3

VASP printed this energy after each step of the relaxation, in eV, and then these last iterations.

```
   1 F= -.13623677E+04 E0= -.13623601E+04  d E =-.152389E-01  mag=    56.0000
   1 F= -.13631684E+04 E0= -.13631683E+04  d E =-.136317E+04  mag=    56.0000
   1 F= -.13637973E+04 E0= -.13637973E+04  d E =-.136443E-11  mag=    56.0000
   1 F= -.13640314E+04 E0= -.13640314E+04  d E =-.794551E-17  mag=    56.0000
   1 F= -.13643328E+04 E0= -.13643328E+04  d E =-.748545E-19  mag=    56.0000
   1 F= -.13644855E+04 E0= -.13644855E+04  d E =-.141255E-22  mag=    56.0000
   1 F= -.13644858E+04 E0= -.13644858E+04  d E =-.115284E-32  mag=    56.0000
   1 F= -.13645702E+04 E0= -.13645702E+04  d E =-.136457E+04  mag=    56.0000
   2 F= -.13646965E+04 E0= -.13646965E+04  d E =-.136470E+04  mag=    56.0000
   3 F= -.13645897E+04 E0= -.13645897E+04  d E =-.136459E+04  mag=    56.0000
   4 F= -.13647041E+04 E0= -.13647041E+04  d E =-.136470E+04  mag=    56.0000
   5 F= -.13646612E+04 E0= -.13646612E+04  d E =-.136466E+04  mag=    56.0000
   6 F= -.13647105E+04 E0= -.13647105E+04  d E =-.136471E+04  mag=    56.0000
   7 F= -.13647020E+04 E0= -.13647020E+04  d E =-.136470E+04  mag=    56.0000
   8 F= -.13647140E+04 E0= -.13647140E+04  d E =-.136471E+04  mag=    56.0000
   9 F= -.13647126E+04 E0= -.13647126E+04  d E =-.136471E+04  mag=    56.0000
  10 F= -.13647241E+04 E0= -.13647241E+04  d E =-.136472E+04  mag=    56.0000
  11 F= -.13647284E+04 E0= -.13647284E+04  d E =-.136473E+04  mag=    56.0000
  12 F= -.13647329E+04 E0= -.13647329E+04  d E =-.136473E+04  mag=    56.0000
  13 F= -.13647351E+04 E0= -.13647351E+04  d E =-.136474E+04  mag=    56.0000
  14 F= -.13647396E+04 E0= -.13647396E+04  d E =-.136474E+04  mag=    56.0000
  15 F= -.13647468E+04 E0= -.13647468E+04  d E =-.136475E+04  mag=    56.0000
  16 F= -.13647517E+04 E0= -.13647517E+04  d E =-.136475E+04  mag=    56.0000
  17 F= -.13647526E+04 E0= -.13647526E+04  d E =-.136475E+04  mag=    56.0000
  18 F= -.13647579E+04 E0= -.13647579E+04  d E =-.136476E+04  mag=    56.0000
  19 F= -.13647631E+04 E0= -.13647631E+04  d E =-.136476E+04  mag=    56.0000
  20 F= -.13647688E+04 E0= -.13647688E+04  d E =-.136477E+04  mag=    56.0000
  21 F= -.13647699E+04 E0= -.13647699E+04  d E =-.136477E+04  mag=    56.0000
  22 F= -.13647667E+04 E0= -.13647667E+04  d E =-.136477E+04  mag=    56.0000
  23 F= -.13647633E+04 E0= -.13647633E+04  d E =-.136476E+04  mag=    56.0000
  24 F= -.13647666E+04 E0= -.13647666E+04  d E =-.136477E+04  mag=    56.0000
  25 F= -.13647675E+04 E0= -.13647675E+04  d E =-.136477E+04  mag=    56.0000
  26 F= -.13647706E+04 E0= -.13647706E+04  d E =-.136477E+04  mag=    56.0000
  27 F= -.13647687E+04 E0= -.13647687E+04  d E =-.136477E+04  mag=    56.0000
   1 F= -.13647690E+04 E0= -.13647690E+04  d E =-.200523E-12  mag=    56.0000

       N       E                     dE             d eps       ncg     rms          rms(c)
DAV:   1    -0.136476896611E+04   -0.13648E+04   -0.13830E-04  1155   0.110E-01    0.386E-02
DAV:   2    -0.136476897829E+04   -0.12175E-04   -0.14394E-04  1080   0.822E-02    0.431E-02
DAV:   3    -0.136476898419E+04   -0.58998E-05   -0.69876E-05   885   0.535E-02    0.379E-02
DAV:   4    -0.136476898852E+04   -0.43325E-05   -0.46356E-05   885   0.610E-02
   1 F= -.13647690E+04 E0= -.13647690E+04  d E =-.200523E-12  mag=    56.0000

  free  energy   TOTEN  =     -1364.76898852 eV
  energy  without entropy=    -1364.76898852  energy(sigma->0) =    -1364.76898852
```

At this charge every ion could keep its nominal one. It started from PET-OMat's structure, slightly shaken. In 35 steps F fell by 2.40 eV, E0 ended at −1364.7690 eV, and the largest force ended at 0.081 eV/Å. The cell's moment is 56.00 μB, against 56.00 without the defect. The last 29 of those steps, a run of their own, and the second sampling of k took 77 min of wall time on 60 CPU cores.

Its atoms are Zn 1 to 9, Br 10 to 57, Ba 58 to 65 and Eu 66 to 73. These are the relaxed atoms nearest to the defect, and any others that moved far, with the moments that VASP found in their spheres.

| Atom | From the defect (Å) | Offset x, y, z (Å) | Moved (Å) | Moment (μB) |
|---|---|---|---|---|
| Zn9 (the defect's) | 0.00 | 0.00 0.00 0.00 |  | 0.00 |
| Br30 | 2.41 | 1.30 −1.24 1.61 | 0.19 | −0.01 |
| Br28 | 2.42 | −0.28 −1.74 −1.67 | 0.66 | −0.01 |
| Br12 | 2.43 | 1.07 1.71 −1.35 | 0.25 | −0.01 |
| Br10 | 2.49 | −1.47 1.35 1.50 | 0.29 | −0.01 |
| Eu66 | 3.69 | 3.59 0.70 0.53 | 0.30 | 6.66 |
| Br27 | 3.74 | −2.75 −1.98 1.59 | 0.13 | −0.01 |
| Eu69 | 3.93 | −0.57 −3.86 0.47 | 0.26 | 6.66 |
| Br20 | 3.95 | 1.92 2.82 2.00 | 0.13 | −0.02 |
| Ba59 | 4.05 | −1.26 0.59 −3.81 | 0.32 | 0.00 |
| Br13 | 4.07 | −2.58 2.73 −1.57 | 0.04 | −0.01 |
| Eu67 | 4.14 | −0.47 4.10 0.33 | 0.20 | 6.66 |
| Eu72 | 4.34 | −4.28 0.66 0.25 | 0.11 | 6.66 |
| Br41 | 4.36 | 3.81 −0.94 −1.89 | 0.18 | −0.01 |
| Br17 | 4.46 | −3.78 −0.78 −2.24 | 0.30 | −0.01 |
| Zn4 | 5.17 | 3.08 −3.04 2.83 | 0.56 | 0.00 |
| Br53 | 8.17 | −1.11 1.24 8.00 | 0.32 | −0.01 |

VASP's levels round the last filled one were these, in eV.

```
 spin component 1
 k-point     1 :       0.2300    0.2700    0.2920
  band No.  band energies     occupation
    352       0.9582      1.00000
    353       0.9616      1.00000
    354       0.9671      1.00000
    355       0.9818      1.00000
    356       0.9941      1.00000
    357       1.0235      1.00000
    358       3.1806      0.00000
    359       3.8987      0.00000
    360       4.1802      0.00000
    361       4.2109      0.00000
    362       4.3882      0.00000
    363       4.5106      0.00000
 spin component 2
 k-point     1 :       0.2300    0.2700    0.2920
  band No.  band energies     occupation
    296      -0.6903      1.00000
    297      -0.6547      1.00000
    298      -0.6362      1.00000
    299      -0.5819      1.00000
    300      -0.5525      1.00000
    301      -0.5034      1.00000
    302       3.1941      0.00000
    303       3.9851      0.00000
    304       4.2820      0.00000
    305       4.3283      0.00000
    306       4.4679      0.00000
    307       4.6070      0.00000
```

The mean potential at the atoms differs from the perfect cell's so that −0.036 eV is added to each, and the perfect cell's highest filled level, 0.772 eV, is taken away. The shares are from VASP's projections on the atoms.

| Spin | Band | Level (eV) | Filling | Atoms spanned | Largest shares |
|---|---|---|---|---|---|
| up | 352 | 0.15 | 1.00 | 1.2 | Eu73 91%, Eu70 7% |
| up | 353 | 0.15 | 1.00 | 1.2 | Eu73 90%, Eu70 8% |
| up | 354 | 0.16 | 1.00 | 1.6 | Eu73 77%, Eu70 20% |
| up | 355 | 0.17 | 1.00 | 1.1 | Eu73 97% |
| up | 356 | 0.19 | 1.00 | 1.1 | Eu73 97% |
| up | 357 | 0.22 | 1.00 | 1.1 | Eu73 96% |
| up | 358 | 2.37 | 0.00 | 5.9 | Zn9 37%, Br10 10%, Br28 10% |
| up | 359 | 3.09 | 0.00 | 13 | Zn4 23%, Br32 6%, Br51 6% |
| down | 301 | −1.31 | 1.00 | 9.5 | Br52 18%, Br17 15%, Br19 15% |
| down | 302 | 2.39 | 0.00 | 5.6 | Zn9 38%, Br28 10%, Br10 10% |

VASP's potentials at the atoms were these, in eV.

```
       1 -43.4278       2 -43.5464       3 -43.3243       4 -44.0324       5 -43.4813
       6 -43.5994       7 -43.7404       8 -43.5058       9 -44.4354      10 -70.0496
      11 -69.1121      12 -69.7898      13 -68.8062      14 -69.0526      15 -69.0934
      16 -68.5292      17 -68.4104      18 -69.1062      19 -68.8694      20 -69.3038
      21 -69.1076      22 -69.2494      23 -69.0660      24 -68.9422      25 -68.7587
      26 -69.1312      27 -69.2933      28 -69.7127      29 -68.4259      30 -69.7917
      31 -68.8083      32 -69.5852      33 -68.9882      34 -69.2265      35 -69.2543
      36 -68.7553      37 -68.8787      38 -68.8385      39 -69.1451      40 -68.3865
      41 -68.5112      42 -69.1425      43 -68.9110      44 -69.2169      45 -69.1638
      46 -69.0994      47 -68.9900      48 -68.7884      49 -68.7253      50 -68.9527
      51 -69.4876      52 -68.3753      53 -68.4500      54 -69.0379      55 -69.0694
      56 -69.2162      57 -69.2601      58 -43.3844      59 -43.6191      60 -43.4148
      61 -43.5269      62 -43.5882      63 -43.5029      64 -43.6988      65 -43.4669
      66 -45.4876      67 -45.4768      68 -45.2917      69 -45.5372      70 -45.2239
      71 -45.2531      72 -45.3617      73 -45.1538
```

The point-charge model gives +0.857 eV for the images. Beyond 6.38 Å the 37 far atoms' potentials differ from the model's by −0.015 V, with a scatter of 0.038 V. So E_corr = 0.857 − (+2)(−0.015) = +0.888 eV.

E_defect − E_perfect = −1364.7690 − (−1354.0757) = −10.693 eV.

With the second sampling of k the same atoms gave this.

```
   1 F= -.13647603E+04 E0= -.13647603E+04  d E =-.318573E-28  mag=    56.0001
```

There the difference is −1364.7603 − (−1354.0778) = −10.682 eV. The error bar is √(0.011² + 0.076² + 0.008²), which is rounded to 0.08 eV.

Against the pure elements, with E_F = 0, E_f = −10.693 + (0.888) − (−8.562) + (+2)(0.771) = 0.30 ± 0.08 eV. It becomes 0.30 − (−2.58) = 2.88 eV when Br-rich and 0.30 − (0.02) = 0.28 eV when Br-poor.

##### Charge 0, from void 3

VASP printed this energy after each step of the relaxation, in eV, and then these last iterations.

```
   1 F= -.13603680E+04 E0= -.13603680E+04  d E =-.208907E-24  mag=    55.9999
   1 F= -.13605842E+04 E0= -.13605842E+04  d E =-.711483E-45  mag=    56.0000
   1 F= -.13608444E+04 E0= -.13608444E+04  d E =-.286465E-45  mag=    56.0006
   1 F= -.13608664E+04 E0= -.13608664E+04  d E =-.129984E-14  mag=    56.0000
   1 F= -.13608714E+04 E0= -.13608714E+04  d E =-.140421E-28  mag=    56.0000
   1 F= -.13608690E+04 E0= -.13608690E+04  d E =-.148775E-23  mag=    56.0000
   1 F= -.13608802E+04 E0= -.13608802E+04  d E =-.180482E-62  mag=    56.0000
   1 F= -.13608149E+04 E0= -.13608149E+04  d E =-.271186E-14  mag=    56.0000
   1 F= -.13608895E+04 E0= -.13608895E+04  d E =-.382377E-36  mag=    56.0000
   1 F= -.13608882E+04 E0= -.13608882E+04  d E =-.397750E-39  mag=    56.0000
   1 F= -.13608849E+04 E0= -.13608849E+04  d E =-.240250E-27  mag=    56.0000
   1 F= -.13608840E+04 E0= -.13608840E+04  d E =-.218989E-23  mag=    56.0000
   1 F= -.13608709E+04 E0= -.13608709E+04  d E =-.121953E-34  mag=    56.0000
   1 F= -.13608874E+04 E0= -.13608874E+04  d E =-.199021E-33  mag=    56.0000
   1 F= -.13600041E+04 E0= -.13600041E+04  d E =-.136198E-41  mag=    56.0000
   1 F= -.13608771E+04 E0= -.13608771E+04  d E =-.594996E-15  mag=    56.0000

       N       E                     dE             d eps       ncg     rms          rms(c)
DAV:   1    -0.136087693685E+04   -0.13609E+04   -0.11566E-02  2430   0.314E-01    0.311E-01
DAV:   2    -0.136087708342E+04   -0.14657E-03   -0.15213E-03  1770   0.101E-01    0.258E-01
DAV:   3    -0.136087708481E+04   -0.13870E-05   -0.85107E-05  1065   0.101E-01    0.196E-01
DAV:   4    -0.136087707679E+04    0.80252E-05   -0.97193E-05  1095   0.180E-01
   1 F= -.13608771E+04 E0= -.13608771E+04  d E =-.594996E-15  mag=    56.0000

  free  energy   TOTEN  =     -1360.87707679 eV
  energy  without entropy=    -1360.87707679  energy(sigma->0) =    -1360.87707679
```

It has 2 electrons more than the nominal charges would give. It started from PET-OMat's structure, with the bonds round one or two ions bent to hold the extra charge, slightly shaken. In 16 steps F fell by 0.51 eV, E0 ended at −1360.8771 eV, and the largest force ended at 0.086 eV/Å. The cell's moment is 56.00 μB, against 56.00 without the defect. The relaxation and the second sampling of k took 145 min of wall time on 60 CPU cores.

Its atoms are Zn 1 to 9, Br 10 to 57, Ba 58 to 65 and Eu 66 to 73. These are the relaxed atoms nearest to the defect, and any others that moved far, with the moments that VASP found in their spheres.

| Atom | From the defect (Å) | Offset x, y, z (Å) | Moved (Å) | Moment (μB) |
|---|---|---|---|---|
| Zn9 (the defect's) | 0.00 | 0.00 0.00 0.00 |  | −0.01 |
| Br30 | 2.99 | 2.17 −1.06 1.77 | 0.04 | −0.01 |
| Br10 | 3.05 | −0.83 1.99 2.16 | 0.47 | −0.02 |
| Br28 | 3.13 | 1.02 −2.15 −2.04 | 0.35 | −0.01 |
| Br12 | 3.25 | 2.20 2.03 −1.26 | 0.05 | −0.02 |
| Br27 | 3.26 | −1.78 −1.84 2.01 | 0.06 | −0.01 |
| Eu72 | 3.26 | −3.13 0.76 0.48 | 0.11 | 6.66 |
| Ba59 | 3.37 | −0.15 0.58 −3.32 | 0.06 | 0.00 |
| Br13 | 3.59 | −1.62 2.92 −1.32 | 0.07 | −0.01 |
| Eu69 | 3.59 | 0.49 −3.52 0.53 | 0.06 | 6.66 |
| Br17 | 3.60 | −2.88 −0.70 −2.04 | 0.39 | −0.01 |
| Eu67 | 4.20 | 0.61 4.12 0.56 | 0.07 | 6.66 |
| Eu66 | 4.53 | 4.40 0.83 0.62 | 0.08 | 6.66 |
| Br20 | 4.69 | 2.89 2.86 2.35 | 0.05 | −0.02 |

These pairs are much closer than any of their kind in the perfect crystal: Eu–Zn at 3.26 Å and Ba–Zn at 3.37 Å.

VASP's levels round the last filled one were these, in eV.

```
 spin component 1
 k-point     1 :       0.2300    0.2700    0.2920
  band No.  band energies     occupation
    353       0.8309      1.00000
    354       0.8325      1.00000
    355       0.8436      1.00000
    356       0.8507      1.00000
    357       0.8602      1.00000
    358       1.1749      1.00000
    359       3.8932      0.00000
    360       4.0475      0.00000
    361       4.1767      0.00000
    362       4.4510      0.00000
    363       4.4768      0.00000
    364       4.5638      0.00000
 spin component 2
 k-point     1 :       0.2300    0.2700    0.2920
  band No.  band energies     occupation
    297      -0.7241      1.00000
    298      -0.7160      1.00000
    299      -0.6573      1.00000
    300      -0.6356      1.00000
    301      -0.5592      1.00000
    302       1.0837      1.00000
    303       4.0038      0.00000
    304       4.1576      0.00000
    305       4.2865      0.00000
    306       4.5419      0.00000
    307       4.5771      0.00000
    308       4.6722      0.00000
```

The mean potential at the atoms differs from the perfect cell's so that −0.042 eV is added to each, and the perfect cell's highest filled level, 0.772 eV, is taken away. The shares are from VASP's projections on the atoms.

| Spin | Band | Level (eV) | Filling | Atoms spanned | Largest shares |
|---|---|---|---|---|---|
| up | 358 | 0.36 | 1.00 | 4.8 | Zn9 34%, Eu72 28%, Br28 6% |
| up | 359 | 3.08 | 0.00 | 13.1 | Zn4 23%, Zn9 8%, Br35 5% |
| down | 302 | 0.27 | 1.00 | 3.5 | Zn9 51%, Br28 10%, Br10 8% |
| down | 303 | 3.19 | 0.00 | 11.5 | Zn4 24%, Zn9 8%, Ba59 6% |

E_defect − E_perfect = −1360.8771 − (−1354.0757) = −6.801 eV.

With the second sampling of k the same atoms gave this.

```
   1 F= -.13609025E+04 E0= -.13609025E+04  d E =-.903062E-38  mag=    56.0005
```

There the difference is −1360.9025 − (−1354.0778) = −6.825 eV. The error bar is √(0.023² + 0.018²), which is rounded to 0.03 eV.

Against the pure elements, with E_F = 0, E_f = −6.801 − (−8.562) = 1.76 ± 0.03 eV. It becomes 1.76 − (−2.58) = 4.34 eV when Br-rich and 1.76 − (0.02) = 1.74 eV when Br-poor.

Another start ended at nearly the same energy, in 149 min of wall time on 16 CPU cores.

```
1 F= -.13608682E+04 E0= -.13608682E+04  d E =-.655109E-22  mag=    56.0000
```

##### Charge −1

VASP printed this energy after each step of the relaxation, in eV, and then these last iterations.

```
   1 F= -.13564492E+04 E0= -.13564492E+04  d E =-.362040E-17  mag=    57.0003
   1 F= -.13574950E+04 E0= -.13574950E+04  d E =-.135750E+04  mag=    57.0021
   2 F= -.13575858E+04 E0= -.13575858E+04  d E =-.135759E+04  mag=    56.9997
   3 F= -.13577539E+04 E0= -.13577539E+04  d E =-.135775E+04  mag=    57.0001
   4 F= -.13577792E+04 E0= -.13577792E+04  d E =-.135778E+04  mag=    56.9997
   5 F= -.13578128E+04 E0= -.13578128E+04  d E =-.135781E+04  mag=    57.0004
   6 F= -.13578425E+04 E0= -.13578425E+04  d E =-.135784E+04  mag=    57.0001
   7 F= -.13578472E+04 E0= -.13578472E+04  d E =-.135785E+04  mag=    56.9999
   8 F= -.13578575E+04 E0= -.13578575E+04  d E =-.135786E+04  mag=    57.0001
   9 F= -.13578593E+04 E0= -.13578593E+04  d E =-.135786E+04  mag=    56.9999
  10 F= -.13578630E+04 E0= -.13578630E+04  d E =-.135786E+04  mag=    57.0001
  11 F= -.13578611E+04 E0= -.13578611E+04  d E =-.135786E+04  mag=    57.0001
  12 F= -.13578646E+04 E0= -.13578646E+04  d E =-.135786E+04  mag=    57.0001
  13 F= -.13578663E+04 E0= -.13578663E+04  d E =-.135787E+04  mag=    57.0001
  14 F= -.13578675E+04 E0= -.13578675E+04  d E =-.135787E+04  mag=    57.0000
  15 F= -.13578690E+04 E0= -.13578690E+04  d E =-.135787E+04  mag=    57.0000
  16 F= -.13578704E+04 E0= -.13578704E+04  d E =-.135787E+04  mag=    57.0000
  17 F= -.13578691E+04 E0= -.13578691E+04  d E =-.135787E+04  mag=    57.0000
  18 F= -.13578719E+04 E0= -.13578719E+04  d E =-.135787E+04  mag=    57.0000
  19 F= -.13578714E+04 E0= -.13578714E+04  d E =-.135787E+04  mag=    57.0000
  20 F= -.13578730E+04 E0= -.13578730E+04  d E =-.135787E+04  mag=    57.0000
  21 F= -.13578724E+04 E0= -.13578724E+04  d E =-.135787E+04  mag=    57.0000
   1 F= -.13578732E+04 E0= -.13578732E+04  d E =-.127855E-53  mag=    57.0000

       N       E                     dE             d eps       ncg     rms          rms(c)
...
DAV:   8    -0.135787631190E+04    0.10834E-02   -0.10293E-03  1650   0.175E-01    0.804E-01
DAV:   9    -0.135787479227E+04    0.15196E-02   -0.37829E-03  2115   0.274E-01    0.434E-01
DAV:  10    -0.135787411083E+04    0.68144E-03   -0.18981E-03  2220   0.217E-01    0.299E-01
DAV:  11    -0.135787339046E+04    0.72037E-03   -0.55548E-04  1320   0.238E-01    0.134E-01
DAV:  12    -0.135787319537E+04    0.19509E-03   -0.12259E-03  1605   0.183E-01    0.113E-01
DAV:  13    -0.135787323270E+04   -0.37326E-04   -0.76936E-04  1230   0.129E-01
   1 F= -.13578732E+04 E0= -.13578732E+04  d E =-.127855E-53  mag=    57.0000

  free  energy   TOTEN  =     -1357.87323270 eV
  energy  without entropy=    -1357.87323270  energy(sigma->0) =    -1357.87323270
```

It has 3 electrons more than the nominal charges would give. It started from PET-MAD's structure, with the bonds round one or two ions bent to hold the extra charge, slightly shaken. In 23 steps F fell by 1.42 eV, E0 ended at −1357.8732 eV, and the largest force ended at 0.051 eV/Å. The cell's moment is 57.00 μB, against 56.00 without the defect. The relaxation and the second sampling of k took 78 min of wall time on 60 CPU cores.

Its atoms are Zn 1 to 9, Br 10 to 57, Ba 58 to 65 and Eu 66 to 73. These are the relaxed atoms nearest to the defect, and any others that moved far, with the moments that VASP found in their spheres.

| Atom | From the defect (Å) | Offset x, y, z (Å) | Moved (Å) | Moment (μB) |
|---|---|---|---|---|
| Zn9 (the defect's) | 0.00 | 0.00 0.00 0.00 |  | 0.16 |
| Zn2 | 2.40 | −2.11 −1.15 −0.05 | 0.46 | 0.17 |
| Br39 | 2.72 | 0.10 −0.08 −2.72 | 1.46 | −0.01 |
| Br21 | 3.24 | 1.60 −2.22 1.74 | 0.10 | 0.01 |
| Zn3 | 3.46 | 0.96 3.13 1.12 | 0.09 | 0.00 |
| Br46 | 3.52 | 0.71 3.20 −1.28 | 0.22 | −0.01 |
| Br38 | 3.55 | −1.24 2.70 1.95 | 0.27 | 0.01 |
| Ba58 | 3.61 | 0.03 0.10 3.61 | 0.14 | 0.01 |
| Br31 | 3.63 | 2.64 1.62 1.90 | 0.11 | 0.02 |
| Br47 | 3.82 | −2.79 −0.96 2.43 | 0.63 | 0.02 |
| Br42 | 3.95 | 3.63 0.35 −1.50 | 0.04 | −0.01 |
| Eu68 | 4.06 | −1.83 2.21 −2.87 | 0.18 | 6.66 |
| Br18 | 4.13 | −3.82 0.31 −1.54 | 0.14 | 0.00 |
| Eu71 | 4.21 | 2.18 −2.15 −2.88 | 0.24 | 6.66 |
| Br53 | 5.96 | −1.66 1.06 −5.62 | 0.86 | −0.01 |

These pairs are much closer than any of their kind in the perfect crystal: Zn–Zn at 2.40 Å.

VASP's levels round the last filled one were these, in eV.

```
 spin component 1
 k-point     1 :       0.2300    0.2700    0.2920
  band No.  band energies     occupation
    354       0.8923      1.00000
    355       0.8998      1.00000
    356       0.9071      1.00000
    357       0.9294      1.00000
    358       0.9386      1.00000
    359       2.6365      1.00000
    360       4.0272      0.00000
    361       4.1361      0.00000
    362       4.2924      0.00000
    363       4.3687      0.00000
    364       4.4795      0.00000
    365       4.5316      0.00000
 spin component 2
 k-point     1 :       0.2300    0.2700    0.2920
  band No.  band energies     occupation
    297      -0.6518      1.00000
    298      -0.6371      1.00000
    299      -0.5916      1.00000
    300      -0.5688      1.00000
    301      -0.5205      1.00000
    302       0.8774      1.00000
    303       3.5896      0.00000
    304       4.1456      0.00000
    305       4.2770      0.00000
    306       4.4650      0.00000
    307       4.5322      0.00000
    308       4.6058      0.00000
```

The mean potential at the atoms differs from the perfect cell's so that −0.064 eV is added to each, and the perfect cell's highest filled level, 0.772 eV, is taken away. The shares are from VASP's projections on the atoms.

| Spin | Band | Level (eV) | Filling | Atoms spanned | Largest shares |
|---|---|---|---|---|---|
| up | 358 | 0.10 | 1.00 | 1.5 | Eu68 82%, Eu71 12% |
| up | 359 | 1.80 | 1.00 | 4.7 | Zn2 33%, Zn9 31%, Br20 7% |
| up | 360 | 3.19 | 0.00 | 17.8 | Zn8 16%, Zn6 12%, Zn4 5% |
| down | 302 | 0.04 | 1.00 | 5.1 | Zn9 34%, Br39 20%, Zn2 16% |
| down | 303 | 2.75 | 0.00 | 5.1 | Zn2 33%, Zn9 27%, Br20 6% |

VASP's potentials at the atoms were these, in eV.

```
       1 -43.6236       2 -42.4328       3 -43.5289       4 -43.7171       5 -43.5673
       6 -43.7776       7 -43.4810       8 -43.7678       9 -42.1495      10 -69.2183
      11 -69.2248      12 -68.9555      13 -68.7751      14 -69.0943      15 -69.3232
      16 -68.5269      17 -68.6092      18 -68.6170      19 -69.0658      20 -68.8952
      21 -69.3345      22 -69.3198      23 -69.2237      24 -68.9369      25 -68.9156
      26 -69.0243      27 -69.3396      28 -68.5841      29 -68.4970      30 -69.2503
      31 -68.9532      32 -69.3533      33 -69.1493      34 -69.3921      35 -69.1376
      36 -68.9652      37 -68.9446      38 -69.0150      39 -68.5985      40 -68.5730
      41 -68.5762      42 -69.2965      43 -68.9920      44 -69.4643      45 -69.2353
      46 -69.2535      47 -68.5331      48 -68.8139      49 -68.9153      50 -69.0525
      51 -69.3234      52 -68.4818      53 -68.4876      54 -69.2804      55 -68.9548
      56 -69.4379      57 -69.0292      58 -43.5217      59 -43.6350      60 -43.5864
      61 -43.6188      62 -43.6296      63 -43.5761      64 -43.6729      65 -43.5099
      66 -45.4305      67 -45.3001      68 -45.2407      69 -45.4055      70 -45.4483
      71 -45.2891      72 -45.4071      73 -45.4042
```

The point-charge model gives +0.214 eV for the images. Beyond 6.38 Å the 39 far atoms' potentials differ from the model's by −0.076 V, with a scatter of 0.049 V. So E_corr = 0.214 − (−1)(−0.076) = +0.138 eV.

E_defect − E_perfect = −1357.8732 − (−1354.0757) = −3.798 eV.

With the second sampling of k the same atoms gave this.

```
   1 F= -.13578821E+04 E0= -.13578821E+04  d E =-.241289E-25  mag=    56.9997
```

There the difference is −1357.8821 − (−1354.0778) = −3.804 eV. The error bar is √(0.007² + 0.049² + 0.003²), which is rounded to 0.05 eV.

Against the pure elements, with E_F = 0, E_f = −3.798 + (0.138) − (−8.562) + (−1)(0.771) = 4.13 ± 0.05 eV. It becomes 4.13 − (−2.58) = 6.71 eV when Br-rich and 4.13 − (0.02) = 4.11 eV when Br-poor.

##### Its transition levels

Its lowest states cross where E_F = (1.76 − (0.30))/2 = 0.73 eV, from +2 to 0 and E_F = (4.13 − (1.76))/1 = 2.37 eV, from 0 to −1. This leaves out charge +1, for which no run reached a usable energy, and which could add a level or replace one.

#### The Zn-on-Ba antisite, on site Ba2

##### Charge 0

VASP printed this energy after each step of the relaxation, in eV, and then these last iterations.

```
   1 F= -.13283106E+04 E0= -.13283035E+04  d E =-.142499E-01  mag=    56.0000
   1 F= -.13290989E+04 E0= -.13290988E+04  d E =-.132910E+04  mag=    56.0000
   2 F= -.13296098E+04 E0= -.13296098E+04  d E =-.132961E+04  mag=    56.0000
   3 F= -.13299258E+04 E0= -.13299258E+04  d E =-.132993E+04  mag=    56.0000
   4 F= -.13301831E+04 E0= -.13301831E+04  d E =-.133018E+04  mag=    56.0000
   5 F= -.13303681E+04 E0= -.13303681E+04  d E =-.133037E+04  mag=    56.0000
   6 F= -.13304703E+04 E0= -.13304703E+04  d E =-.133047E+04  mag=    56.0000
   7 F= -.13305773E+04 E0= -.13305773E+04  d E =-.133058E+04  mag=    56.0000
   1 F= -.13305776E+04 E0= -.13305776E+04  d E =-.260323E-16  mag=    56.0000
   1 F= -.13305771E+04 E0= -.13305771E+04  d E =-.180742E-12  mag=    56.0000
   1 F= -.13306456E+04 E0= -.13306456E+04  d E =-.133065E+04  mag=    56.0000
   2 F= -.13307319E+04 E0= -.13307319E+04  d E =-.133073E+04  mag=    56.0000
   3 F= -.13307463E+04 E0= -.13307463E+04  d E =-.133075E+04  mag=    56.0000
   4 F= -.13307694E+04 E0= -.13307694E+04  d E =-.133077E+04  mag=    56.0000
   5 F= -.13307926E+04 E0= -.13307926E+04  d E =-.133079E+04  mag=    56.0000
   6 F= -.13308066E+04 E0= -.13308066E+04  d E =-.133081E+04  mag=    56.0000
   7 F= -.13308167E+04 E0= -.13308167E+04  d E =-.133082E+04  mag=    56.0000
   8 F= -.13308247E+04 E0= -.13308247E+04  d E =-.133082E+04  mag=    56.0000
   9 F= -.13308276E+04 E0= -.13308276E+04  d E =-.133083E+04  mag=    56.0000
  10 F= -.13308281E+04 E0= -.13308281E+04  d E =-.133083E+04  mag=    56.0000
  11 F= -.13308272E+04 E0= -.13308272E+04  d E =-.133083E+04  mag=    56.0000
  12 F= -.13308270E+04 E0= -.13308270E+04  d E =-.133083E+04  mag=    56.0000
  13 F= -.13308288E+04 E0= -.13308288E+04  d E =-.133083E+04  mag=    56.0000
  14 F= -.13308314E+04 E0= -.13308314E+04  d E =-.133083E+04  mag=    56.0000
  15 F= -.13308285E+04 E0= -.13308285E+04  d E =-.133083E+04  mag=    56.0000
  16 F= -.13308285E+04 E0= -.13308285E+04  d E =-.133083E+04  mag=    56.0000
   1 F= -.13308286E+04 E0= -.13308286E+04  d E =-.380417E-17  mag=    56.0000

       N       E                     dE             d eps       ncg     rms          rms(c)
DAV:   1    -0.133082856197E+04   -0.13308E+04   -0.80844E-05  1110   0.105E-01    0.171E-02
DAV:   2    -0.133082856965E+04   -0.76751E-05   -0.93541E-05  1050   0.713E-02    0.198E-02
DAV:   3    -0.133082857387E+04   -0.42223E-05   -0.52265E-05   885   0.484E-02    0.111E-02
DAV:   4    -0.133082857569E+04   -0.18168E-05   -0.32102E-05   885   0.519E-02
   1 F= -.13308286E+04 E0= -.13308286E+04  d E =-.380417E-17  mag=    56.0000

  free  energy   TOTEN  =     -1330.82857569 eV
  energy  without entropy=    -1330.82857569  energy(sigma->0) =    -1330.82857569
```

At this charge every ion could keep its nominal one. It started from PET-MAD's structure, slightly shaken. In 27 steps F fell by 2.52 eV, E0 ended at −1330.8286 eV, and the largest force ended at 0.055 eV/Å. The cell's moment is 56.00 μB, against 56.00 without the defect. The last 18 of those steps, a run of their own, and the second sampling of k took 42 min of wall time on 60 CPU cores.

Its atoms are Zn 1 to 9, Br 10 to 57, Ba 58 to 64 and Eu 65 to 72. These are the relaxed atoms nearest to the defect, and any others that moved far, with the moments that VASP found in their spheres.

| Atom | From the defect (Å) | Offset x, y, z (Å) | Moved (Å) | Moment (μB) |
|---|---|---|---|---|
| Zn3 (the defect's) | 0.00 | 0.00 0.00 0.00 | 1.98 | 0.00 |
| Br28 | 2.30 | 1.89 −0.29 1.28 | 0.37 | −0.01 |
| Br19 | 2.35 | −0.67 −0.63 −2.16 | 0.11 | 0.00 |
| Br17 | 2.35 | −2.01 0.63 1.03 | 0.36 | −0.01 |
| Br14 | 3.74 | 3.01 0.28 −2.21 | 0.10 | 0.00 |
| Br25 | 3.78 | −0.88 −3.28 1.67 | 0.25 | −0.01 |
| Zn1 | 3.89 | −2.37 1.19 −2.84 | 0.18 | 0.00 |
| Ba59 | 3.94 | −3.27 −2.19 −0.28 | 0.20 | 0.00 |
| Br21 | 4.21 | −1.53 3.25 −2.20 | 0.11 | 0.00 |
| Br23 | 4.22 | 1.90 −3.25 −1.92 | 0.01 | 0.00 |
| Eu68 | 4.49 | 1.30 −2.23 3.67 | 0.05 | 6.66 |
| Br13 | 4.85 | −0.98 4.28 2.05 | 0.32 | −0.02 |
| Br12 | 4.87 | 2.96 3.35 1.93 | 0.13 | −0.02 |
| Eu71 | 4.88 | −2.39 2.11 3.70 | 0.09 | 6.66 |

VASP's levels round the last filled one were these, in eV.

```
 spin component 1
 k-point     1 :       0.2300    0.2700    0.2920
  band No.  band energies     occupation
    348       0.8312      1.00000
    349       0.8368      1.00000
    350       0.8400      1.00000
    351       0.8595      1.00000
    352       0.8646      1.00000
    353       0.8902      1.00000
    354       3.4651      0.00000
    355       3.9151      0.00000
    356       4.0558      0.00000
    357       4.1145      0.00000
    358       4.2769      0.00000
    359       4.3760      0.00000
 spin component 2
 k-point     1 :       0.2300    0.2700    0.2920
  band No.  band energies     occupation
    292      -0.8140      1.00000
    293      -0.8019      1.00000
    294      -0.7469      1.00000
    295      -0.7051      1.00000
    296      -0.6808      1.00000
    297      -0.5702      1.00000
    298       3.5076      0.00000
    299       4.0134      0.00000
    300       4.1552      0.00000
    301       4.2479      0.00000
    302       4.3646      0.00000
    303       4.4682      0.00000
```

The mean potential at the atoms differs from the perfect cell's so that +0.096 eV is added to each, and the perfect cell's highest filled level, 0.772 eV, is taken away. The shares are from VASP's projections on the atoms.

| Spin | Band | Level (eV) | Filling | Atoms spanned | Largest shares |
|---|---|---|---|---|---|
| up | 348 | 0.15 | 1.00 | 1 | Eu66 99% |
| up | 349 | 0.16 | 1.00 | 1 | Eu66 99% |
| up | 350 | 0.16 | 1.00 | 1.1 | Eu66 96% |
| up | 351 | 0.18 | 1.00 | 1 | Eu66 98% |
| up | 352 | 0.19 | 1.00 | 1 | Eu66 98% |
| up | 353 | 0.21 | 1.00 | 1.1 | Eu66 97% |
| up | 354 | 2.79 | 0.00 | 4.3 | Zn3 43%, Br28 14%, Br19 14% |
| down | 297 | −1.25 | 1.00 | 3.5 | Br11 51%, Br14 12%, Br16 7% |
| down | 298 | 2.83 | 0.00 | 4 | Zn3 44%, Br28 15%, Br19 14% |

E_defect − E_perfect = −1330.8286 − (−1354.0757) = 23.247 eV.

With the second sampling of k the same atoms gave this.

```
   1 F= -.13308300E+04 E0= -.13308300E+04  d E =-.110941E-12  mag=    56.0001
```

There the difference is −1330.8301 − (−1354.0778) = 23.248 eV. The error bar is √(0.001² + 0.009²), which is rounded to 0.01 eV.

Against the pure elements, with E_F = 0, E_f = 23.247 + (−26.193) − (−8.562) = 5.62 ± 0.01 eV. It becomes 5.62 + (−7.14) − (−2.58) = 1.06 eV when Br-rich and 5.62 + (−4.54) − (0.02) = 1.06 eV when Br-poor.

##### Charge 0, another start, from Ba1

VASP printed this energy after each step of the relaxation, in eV, and then these last iterations.

```
   1 F= -.13306960E+04 E0= -.13306960E+04  d E =-.421048E-15  mag=    56.0000
   1 F= -.13307624E+04 E0= -.13307624E+04  d E =-.133076E+04  mag=    56.0000
   2 F= -.13307666E+04 E0= -.13307666E+04  d E =-.133077E+04  mag=    56.0000
   3 F= -.13307904E+04 E0= -.13307904E+04  d E =-.133079E+04  mag=    56.0000
   4 F= -.13308002E+04 E0= -.13308002E+04  d E =-.133080E+04  mag=    56.0000
   5 F= -.13308024E+04 E0= -.13308024E+04  d E =-.133080E+04  mag=    56.0000
   6 F= -.13308063E+04 E0= -.13308063E+04  d E =-.133081E+04  mag=    56.0000
   7 F= -.13308072E+04 E0= -.13308072E+04  d E =-.133081E+04  mag=    56.0000
   8 F= -.13308080E+04 E0= -.13308080E+04  d E =-.133081E+04  mag=    56.0000
   9 F= -.13308072E+04 E0= -.13308072E+04  d E =-.133081E+04  mag=    56.0000
  10 F= -.13308095E+04 E0= -.13308095E+04  d E =-.133081E+04  mag=    56.0000
  11 F= -.13308084E+04 E0= -.13308084E+04  d E =-.133081E+04  mag=    56.0000
  12 F= -.13308121E+04 E0= -.13308121E+04  d E =-.133081E+04  mag=    56.0000
  13 F= -.13308052E+04 E0= -.13308052E+04  d E =-.133081E+04  mag=    56.0000
   1 F= -.13308053E+04 E0= -.13308053E+04  d E =-.285735E-20  mag=    56.0000

       N       E                     dE             d eps       ncg     rms          rms(c)
DAV:   1    -0.133080526312E+04   -0.13308E+04   -0.13839E-04  1140   0.110E-01    0.252E-02
DAV:   2    -0.133080526905E+04   -0.59288E-05   -0.10048E-04  1050   0.757E-02    0.246E-02
DAV:   3    -0.133080527255E+04   -0.34978E-05   -0.56470E-05   885   0.459E-02    0.165E-02
DAV:   4    -0.133080527245E+04    0.10403E-06   -0.31718E-05   885   0.534E-02
   1 F= -.13308053E+04 E0= -.13308053E+04  d E =-.285735E-20  mag=    56.0000

  free  energy   TOTEN  =     -1330.80527245 eV
  energy  without entropy=    -1330.80527245  energy(sigma->0) =    -1330.80527245
```

At this charge every ion could keep its nominal one. It started from PET-OMat's structure, slightly shaken. In 15 steps F fell by 0.11 eV, E0 ended at −1330.8053 eV, and the largest force ended at 0.071 eV/Å. The cell's moment is 56.00 μB, against 56.00 without the defect. The relaxation and the second sampling of k took 41 min of wall time on 60 CPU cores.

Its atoms are Zn 1 to 9, Br 10 to 57, Ba 58 to 64 and Eu 65 to 72. These are the relaxed atoms nearest to the defect, and any others that moved far, with the moments that VASP found in their spheres.

| Atom | From the defect (Å) | Offset x, y, z (Å) | Moved (Å) | Moment (μB) |
|---|---|---|---|---|
| Zn3 (the defect's) | 0.00 | 0.00 0.00 0.00 | 1.57 | 0.00 |
| Br29 | 2.42 | 1.47 0.85 1.73 | 0.14 | −0.01 |
| Br52 | 2.44 | −2.04 −0.34 1.28 | 0.46 | −0.01 |
| Br38 | 2.49 | −1.26 1.07 −1.86 | 0.24 | 0.00 |
| Br31 | 2.55 | 2.01 −0.35 −1.53 | 0.66 | 0.00 |
| Zn4 | 3.25 | 1.00 1.53 −2.69 | 0.19 | 0.00 |
| Br47 | 3.76 | −2.13 −2.66 −1.59 | 0.23 | 0.00 |
| Br13 | 4.34 | 2.30 −2.97 2.16 | 0.05 | −0.02 |
| Ba62 | 4.36 | −3.64 2.41 0.14 | 0.11 | 0.00 |
| Br33 | 4.44 | 1.73 3.64 −1.87 | 0.11 | 0.00 |
| Br36 | 4.47 | −1.30 3.71 2.12 | 0.06 | −0.01 |
| Br21 | 4.62 | 1.50 −3.93 −1.92 | 0.08 | 0.00 |
| Ba60 | 4.67 | 4.04 2.34 0.12 | 0.07 | 0.00 |
| Br48 | 4.82 | −1.53 −3.98 2.25 | 0.22 | −0.02 |

VASP's levels round the last filled one were these, in eV.

```
 spin component 1
 k-point     1 :       0.2300    0.2700    0.2920
  band No.  band energies     occupation
    348       0.8198      1.00000
    349       0.8289      1.00000
    350       0.8364      1.00000
    351       0.8524      1.00000
    352       0.8603      1.00000
    353       0.8798      1.00000
    354       3.2797      0.00000
    355       3.9466      0.00000
    356       4.0628      0.00000
    357       4.1517      0.00000
    358       4.2749      0.00000
    359       4.3900      0.00000
 spin component 2
 k-point     1 :       0.2300    0.2700    0.2920
  band No.  band energies     occupation
    292      -0.7851      1.00000
    293      -0.7693      1.00000
    294      -0.7403      1.00000
    295      -0.7209      1.00000
    296      -0.6621      1.00000
    297      -0.5361      1.00000
    298       3.3322      0.00000
    299       4.0330      0.00000
    300       4.1639      0.00000
    301       4.2403      0.00000
    302       4.3831      0.00000
    303       4.4956      0.00000
```

The mean potential at the atoms differs from the perfect cell's so that +0.094 eV is added to each, and the perfect cell's highest filled level, 0.772 eV, is taken away. The shares are from VASP's projections on the atoms.

| Spin | Band | Level (eV) | Filling | Atoms spanned | Largest shares |
|---|---|---|---|---|---|
| up | 348 | 0.14 | 1.00 | 1 | Eu71 98% |
| up | 349 | 0.15 | 1.00 | 1 | Eu71 99% |
| up | 350 | 0.16 | 1.00 | 1.2 | Eu71 93%, Eu66 6% |
| up | 351 | 0.17 | 1.00 | 1.1 | Eu71 97% |
| up | 352 | 0.18 | 1.00 | 1.2 | Eu71 93%, Eu66 5% |
| up | 353 | 0.20 | 1.00 | 1.1 | Eu71 96% |
| up | 354 | 2.60 | 0.00 | 3.8 | Zn3 48%, Br31 10%, Br52 10% |
| down | 297 | −1.21 | 1.00 | 3.6 | Br47 38%, Br21 37% |
| down | 298 | 2.65 | 0.00 | 3.5 | Zn3 50%, Br31 11%, Br52 11% |

E_defect − E_perfect = −1330.8053 − (−1354.0757) = 23.270 eV.

With the second sampling of k the same atoms gave this.

```
   1 F= -.13308080E+04 E0= -.13308080E+04  d E =-.452365E-16  mag=    55.9996
```

There the difference is −1330.8080 − (−1354.0778) = 23.270 eV. The error bar is √(0.001² + 0.013²), which is rounded to 0.01 eV.

Against the pure elements, with E_F = 0, E_f = 23.270 + (−26.193) − (−8.562) = 5.64 ± 0.01 eV. It becomes 5.64 + (−7.14) − (−2.58) = 1.08 eV when Br-rich and 5.64 + (−4.54) − (0.02) = 1.08 eV when Br-poor. The first start shown for this charge has a formation energy lower by 0.023 eV, and that one counts.

##### Charge 0, another start, from the atoms of charge −1

VASP printed this energy after each step of the relaxation, in eV, and then these last iterations.

```
   1 F= -.13288484E+04 E0= -.13288418E+04  d E =-.131322E-01  mag=    57.0000
   1 F= -.13290160E+04 E0= -.13290099E+04  d E =-.132902E+04  mag=    57.0000
   2 F= -.13290765E+04 E0= -.13290705E+04  d E =-.132908E+04  mag=    57.0000
   3 F= -.13291005E+04 E0= -.13290946E+04  d E =-.132910E+04  mag=    57.0000
   4 F= -.13291059E+04 E0= -.13291001E+04  d E =-.132911E+04  mag=    57.0000
   5 F= -.13291045E+04 E0= -.13290986E+04  d E =-.132910E+04  mag=    57.0000
   6 F= -.13291050E+04 E0= -.13290991E+04  d E =-.132911E+04  mag=    57.0000
   7 F= -.13291078E+04 E0= -.13291019E+04  d E =-.132911E+04  mag=    57.0000
   8 F= -.13291059E+04 E0= -.13291000E+04  d E =-.132911E+04  mag=    57.0000
   9 F= -.13291104E+04 E0= -.13291045E+04  d E =-.132911E+04  mag=    57.0000
  10 F= -.13291075E+04 E0= -.13291017E+04  d E =-.132911E+04  mag=    57.0000
  11 F= -.13291124E+04 E0= -.13291066E+04  d E =-.132911E+04  mag=    57.0000
  12 F= -.13291106E+04 E0= -.13291048E+04  d E =-.132911E+04  mag=    57.0000
  13 F= -.13291140E+04 E0= -.13291082E+04  d E =-.132911E+04  mag=    57.0000
  14 F= -.13291095E+04 E0= -.13291037E+04  d E =-.132911E+04  mag=    57.0000
  15 F= -.13291140E+04 E0= -.13291082E+04  d E =-.132911E+04  mag=    57.0000
  16 F= -.13291116E+04 E0= -.13291058E+04  d E =-.132911E+04  mag=    57.0000
   1 F= -.13291116E+04 E0= -.13291058E+04  d E =-.115593E-01  mag=    57.0000

       N       E                     dE             d eps       ncg     rms          rms(c)
DAV:   1    -0.132911172680E+04   -0.13291E+04   -0.13243E-03  1065   0.106E-01    0.117E-01
DAV:   2    -0.132911153811E+04    0.18869E-03   -0.61270E-04  1035   0.724E-02    0.279E-02
DAV:   3    -0.132911159862E+04   -0.60508E-04   -0.48110E-04   945   0.448E-02    0.685E-02
DAV:   4    -0.132911158732E+04    0.11304E-04   -0.99600E-05   870   0.486E-02
   1 F= -.13291116E+04 E0= -.13291058E+04  d E =-.115593E-01  mag=    57.0000

  free  energy   TOTEN  =     -1329.11158732 eV
  energy  without entropy=    -1329.10002802  energy(sigma->0) =    -1329.10580767
```

It started from an earlier relaxed structure of charge −1, whose atoms had ended in other places. In 18 steps F fell by 0.26 eV, E0 ended at −1329.1058 eV, and the largest force ended at 0.061 eV/Å. The cell's moment is 57.00 μB, against 56.00 without the defect. The relaxation and the second sampling of k took 39 min of wall time on 60 CPU cores.

Its atoms are Zn 1 to 9, Br 10 to 57, Ba 58 to 64 and Eu 65 to 72. These are the relaxed atoms nearest to the defect, and any others that moved far, with the moments that VASP found in their spheres.

| Atom | From the defect (Å) | Offset x, y, z (Å) | Moved (Å) | Moment (μB) |
|---|---|---|---|---|
| Zn3 (the defect's) | 0.00 | 0.00 0.00 0.00 | 1.26 | 0.17 |
| Br28 | 2.46 | 1.68 −1.13 1.40 | 0.25 | 0.01 |
| Br17 | 2.48 | −2.10 −0.15 1.31 | 0.20 | 0.01 |
| Br19 | 2.50 | −0.85 −1.31 −1.96 | 0.04 | 0.03 |
| Br14 | 3.51 | 2.85 −0.33 −2.02 | 0.06 | 0.04 |
| Br21 | 3.63 | −1.69 2.50 −2.01 | 0.11 | 0.01 |
| Zn1 | 3.68 | −2.50 0.41 −2.67 | 0.11 | 0.00 |
| Br13 | 4.25 | −1.09 3.51 2.14 | 0.23 | −0.01 |
| Br11 | 4.31 | 1.86 3.49 −1.71 | 0.16 | 0.09 |
| Br12 | 4.36 | 2.81 2.63 2.05 | 0.10 | −0.02 |
| Ba59 | 4.37 | −3.34 −2.82 −0.10 | 0.09 | 0.00 |
| Br23 | 4.65 | 1.75 −3.93 −1.78 | 0.04 | 0.01 |
| Br25 | 4.66 | −1.09 −4.11 1.90 | 0.08 | −0.01 |
| Eu71 | 4.81 | −2.54 1.38 3.84 | 0.06 | 6.66 |

VASP's levels round the last filled one were these, in eV.

```
 spin component 1
 k-point     1 :       0.2300    0.2700    0.2920
  band No.  band energies     occupation
    349       0.7665      1.00000
    350       0.7739      1.00000
    351       0.7900      1.00000
    352       0.7932      1.00000
    353       0.8201      1.00000
    354       2.2549      0.50000
    355       3.9244      0.00000
    356       4.0741      0.00000
    357       4.1175      0.00000
    358       4.3783      0.00000
    359       4.4240      0.00000
    360       4.4813      0.00000
 spin component 2
 k-point     1 :       0.2300    0.2700    0.2920
  band No.  band energies     occupation
    291      -0.8657      1.00000
    292      -0.8488      1.00000
    293      -0.8353      1.00000
    294      -0.8127      1.00000
    295      -0.7880      1.00000
    296      -0.7572      0.99298
    297      -0.7227      0.50702
    298       3.0488      0.00000
    299       4.0374      0.00000
    300       4.1843      0.00000
    301       4.2444      0.00000
    302       4.4657      0.00000
```

The mean potential at the atoms differs from the perfect cell's so that +0.105 eV is added to each, and the perfect cell's highest filled level, 0.772 eV, is taken away. The shares are from VASP's projections on the atoms.

| Spin | Band | Level (eV) | Filling | Atoms spanned | Largest shares |
|---|---|---|---|---|---|
| up | 350 | 0.11 | 1.00 | 1.3 | Eu66 88%, Eu65 10% |
| up | 351 | 0.12 | 1.00 | 1.1 | Eu66 95% |
| up | 352 | 0.13 | 1.00 | 1.1 | Eu66 94%, Eu65 4% |
| up | 353 | 0.15 | 1.00 | 1.1 | Eu66 96% |
| up | 354 | 1.59 | 0.50 | 2.8 | Zn3 57%, Br28 11%, Br19 11% |
| up | 355 | 3.26 | 0.00 | 25.2 | Zn5 11%, Zn9 9%, Zn2 8% |
| down | 296 | −1.42 | 0.99 | 16.4 | Br29 14%, Br11 10%, Br52 9% |
| down | 297 | −1.39 | 0.51 | 9.8 | Br11 23%, Br16 15%, Br14 10% |
| down | 298 | 2.38 | 0.00 | 2.8 | Zn3 57%, Br28 11%, Br19 11% |

The defect, or an ion beside it, has taken one or more electrons from the host, each of which leaves a hole. The orbital that holds the hole, or part of it, spans 9.8 atoms and lies near the valence band's edge, so the hole has gone to the band. Another start for this charge left no carrier in a band, and that one counts as the defect's own state. Its cell's energy is 1.72 eV lower than this.

##### Charge −1

VASP printed this energy after each step of the relaxation, in eV, and then these last iterations.

```
   1 F= -.13277597E+04 E0= -.13277597E+04  d E =-.241832E-16  mag=    57.0000
   1 F= -.13281274E+04 E0= -.13281274E+04  d E =-.431376E-11  mag=    57.0000
   1 F= -.13282537E+04 E0= -.13282537E+04  d E =-.161725E-43  mag=    57.0000
   1 F= -.13282539E+04 E0= -.13282539E+04  d E =-.113293E-53  mag=    57.0000
   1 F= -.13283082E+04 E0= -.13283082E+04  d E =-.132831E+04  mag=    56.9998
   2 F= -.13283713E+04 E0= -.13283713E+04  d E =-.132837E+04  mag=    56.9997
   3 F= -.13284289E+04 E0= -.13284289E+04  d E =-.132843E+04  mag=    57.0001
   4 F= -.13284497E+04 E0= -.13284497E+04  d E =-.132845E+04  mag=    57.0001
   5 F= -.13284565E+04 E0= -.13284565E+04  d E =-.132846E+04  mag=    57.0003
   6 F= -.13284609E+04 E0= -.13284609E+04  d E =-.132846E+04  mag=    56.9998
   7 F= -.13284644E+04 E0= -.13284644E+04  d E =-.132846E+04  mag=    57.0000
   8 F= -.13284643E+04 E0= -.13284643E+04  d E =-.132846E+04  mag=    57.0000
   9 F= -.13284682E+04 E0= -.13284682E+04  d E =-.132847E+04  mag=    57.0000
  10 F= -.13284582E+04 E0= -.13284582E+04  d E =-.132846E+04  mag=    56.9997
  11 F= -.13284684E+04 E0= -.13284684E+04  d E =-.132847E+04  mag=    56.9999
  12 F= -.13284385E+04 E0= -.13284385E+04  d E =-.132844E+04  mag=    57.0000
  13 F= -.13284722E+04 E0= -.13284722E+04  d E =-.132847E+04  mag=    57.0000
  14 F= -.13284740E+04 E0= -.13284740E+04  d E =-.132847E+04  mag=    57.0000
  15 F= -.13284733E+04 E0= -.13284733E+04  d E =-.132847E+04  mag=    57.0000
  16 F= -.13284744E+04 E0= -.13284744E+04  d E =-.132847E+04  mag=    57.0000
  17 F= -.13284731E+04 E0= -.13284731E+04  d E =-.132847E+04  mag=    57.0000
  18 F= -.13284752E+04 E0= -.13284752E+04  d E =-.132848E+04  mag=    57.0000
  19 F= -.13284740E+04 E0= -.13284740E+04  d E =-.132847E+04  mag=    57.0000
  20 F= -.13284751E+04 E0= -.13284751E+04  d E =-.132848E+04  mag=    57.0000
   1 F= -.13284752E+04 E0= -.13284752E+04  d E =-.405917E-37  mag=    57.0000

       N       E                     dE             d eps       ncg     rms          rms(c)
DAV:   1    -0.132847517469E+04   -0.13285E+04   -0.31251E-04  1245   0.248E-01    0.315E-02
DAV:   2    -0.132847521829E+04   -0.43599E-04   -0.45925E-04  1305   0.109E-01    0.330E-02
DAV:   3    -0.132847522005E+04   -0.17627E-05   -0.71334E-05   930   0.617E-02    0.266E-02
DAV:   4    -0.132847522224E+04   -0.21888E-05   -0.44857E-05   885   0.662E-02
   1 F= -.13284752E+04 E0= -.13284752E+04  d E =-.405917E-37  mag=    57.0000

  free  energy   TOTEN  =     -1328.47522224 eV
  energy  without entropy=    -1328.47522224  energy(sigma->0) =    -1328.47522224
```

It has 1 electron more than the nominal charges would give. It started from the perfect crystal's positions, with the bonds round one or two ions bent to hold the extra charge, slightly shaken. In 25 steps F fell by 0.72 eV, E0 ended at −1328.4752 eV, and the largest force ended at 0.041 eV/Å. The cell's moment is 57.00 μB, against 56.00 without the defect. The last 22 of those steps, a run of their own, and the second sampling of k took 42 min of wall time on 60 CPU cores.

Its atoms are Zn 1 to 9, Br 10 to 57, Ba 58 to 64 and Eu 65 to 72. These are the relaxed atoms nearest to the defect, and any others that moved far, with the moments that VASP found in their spheres.

| Atom | From the defect (Å) | Offset x, y, z (Å) | Moved (Å) | Moment (μB) |
|---|---|---|---|---|
| Zn3 (the defect's) | 0.00 | 0.00 0.00 0.00 | 0.81 | 0.37 |
| Br28 | 2.62 | 1.51 −1.64 1.37 | 0.17 | 0.03 |
| Br17 | 2.64 | −2.18 −0.62 1.36 | 0.08 | 0.03 |
| Br19 | 2.76 | −1.02 −1.70 −1.92 | 0.04 | 0.04 |
| Br14 | 3.50 | 2.69 −0.83 −2.09 | 0.09 | 0.01 |
| Br21 | 3.63 | −1.95 2.17 −2.16 | 0.10 | 0.01 |
| Zn1 | 3.73 | −2.60 −0.04 −2.67 | 0.11 | 0.00 |
| Br11 | 3.91 | 1.67 3.08 −1.74 | 0.15 | 0.01 |
| Br13 | 3.95 | −1.28 3.09 2.12 | 0.23 | −0.01 |
| Br12 | 3.98 | 2.62 2.19 2.03 | 0.09 | −0.02 |
| Ba59 | 4.70 | −3.46 −3.17 −0.11 | 0.02 | 0.00 |
| Eu71 | 4.76 | −2.73 0.94 3.79 | 0.04 | 6.66 |
| Br44 | 4.98 | 0.83 1.03 −4.80 | 0.09 | −0.02 |
| Br23 | 5.00 | 1.56 −4.39 −1.80 | 0.03 | 0.00 |

VASP's levels round the last filled one were these, in eV.

```
 spin component 1
 k-point     1 :       0.2300    0.2700    0.2920
  band No.  band energies     occupation
    349       0.7137      1.00000
    350       0.7200      1.00000
    351       0.7402      1.00000
    352       0.7426      1.00000
    353       0.7718      1.00000
    354       1.6822      1.00000
    355       3.8920      0.00000
    356       4.0398      0.00000
    357       4.0979      0.00000
    358       4.3624      0.00000
    359       4.4012      0.00000
    360       4.4856      0.00000
 spin component 2
 k-point     1 :       0.2300    0.2700    0.2920
  band No.  band energies     occupation
    292      -0.8558      1.00000
    293      -0.8378      1.00000
    294      -0.7846      1.00000
    295      -0.7645      1.00000
    296      -0.7146      1.00000
    297      -0.6454      1.00000
    298       2.9947      0.00000
    299       4.0048      0.00000
    300       4.1447      0.00000
    301       4.2272      0.00000
    302       4.4487      0.00000
    303       4.5035      0.00000
```

The mean potential at the atoms differs from the perfect cell's so that +0.096 eV is added to each, and the perfect cell's highest filled level, 0.772 eV, is taken away. The shares are from VASP's projections on the atoms.

| Spin | Band | Level (eV) | Filling | Atoms spanned | Largest shares |
|---|---|---|---|---|---|
| up | 354 | 1.01 | 1.00 | 2.7 | Zn3 58%, Br28 10%, Br17 9% |
| up | 355 | 3.22 | 0.00 | 22.1 | Zn5 13%, Zn9 9%, Zn2 9% |
| down | 297 | −1.32 | 1.00 | 3.8 | Br11 48%, Br14 15%, Br16 6% |
| down | 298 | 2.32 | 0.00 | 2.4 | Zn3 62%, Br28 9%, Br17 9% |

VASP's potentials at the atoms were these, in eV.

```
       1 -43.5807       2 -43.8430       3 -42.7078       4 -43.7124       5 -43.9005
       6 -43.5701       7 -43.6305       8 -43.6913       9 -43.8818      10 -69.3648
      11 -68.7286      12 -68.6129      13 -68.6305      14 -68.8594      15 -69.4215
      16 -68.6655      17 -68.9199      18 -69.3579      19 -69.2435      20 -69.4956
      21 -68.8919      22 -69.3782      23 -69.3269      24 -69.1137      25 -69.1113
      26 -69.2063      27 -69.3523      28 -68.8730      29 -68.6860      30 -69.4500
      31 -69.1265      32 -69.5635      33 -69.3775      34 -69.3590      35 -69.3575
      36 -69.0340      37 -69.0413      38 -69.1875      39 -69.4166      40 -68.7323
      41 -68.7531      42 -69.2772      43 -69.0913      44 -69.3561      45 -69.2815
      46 -69.4558      47 -69.2777      48 -69.0057      49 -69.0585      50 -69.1657
      51 -69.4298      52 -68.6978      53 -68.6865      54 -69.4349      55 -69.1209
      56 -69.5364      57 -69.3467      58 -43.6681      59 -43.7775      60 -43.7823
      61 -43.6442      62 -43.8074      63 -43.7651      64 -43.7897      65 -45.5242
      66 -45.4067      67 -45.6317      68 -45.6178      69 -45.5794      70 -45.5466
      71 -45.5028      72 -45.5895
```

The point-charge model gives +0.214 eV for the images. Beyond 6.38 Å the 34 far atoms' potentials differ from the model's by +0.057 V, with a scatter of 0.031 V. So E_corr = 0.214 − (−1)(0.057) = +0.272 eV.

E_defect − E_perfect = −1328.4752 − (−1354.0757) = 25.601 eV.

With the second sampling of k the same atoms gave this.

```
   1 F= -.13284835E+04 E0= -.13284835E+04  d E =-.452462E-27  mag=    56.9997
```

There the difference is −1328.4835 − (−1354.0778) = 25.594 eV. The error bar is √(0.006² + 0.031² + 0.006²), which is rounded to 0.03 eV.

Against the pure elements, with E_F = 0, E_f = 25.601 + (0.272) + (−26.193) − (−8.562) + (−1)(0.771) = 7.47 ± 0.03 eV. It becomes 7.47 + (−7.14) − (−2.58) = 2.91 eV when Br-rich and 7.47 + (−4.54) − (0.02) = 2.91 eV when Br-poor.

Another start, from the atoms of charge 0, ended at nearly the same energy, in 60 min of wall time on 60 CPU cores.

```
1 F= -.13284676E+04 E0= -.13284676E+04  d E =-.401631E-37  mag=    57.0000
```

##### Its transition levels

Its lowest states cross where E_F = (7.47 − (5.62))/1 = 1.85 eV, from 0 to −1. This leaves out charge +1, for which no run reached a usable energy, and which could add a level or replace one.

#### The Zn-on-Eu antisite, on site Eu1

##### Charge 0

VASP printed this energy after each step of the relaxation, in eV, and then these last iterations.

```
   1 F= -.13164963E+04 E0= -.13164902E+04  d E =-.122471E-01  mag=    49.0000
   1 F= -.13177790E+04 E0= -.13177790E+04  d E =-.131778E+04  mag=    49.0000
   2 F= -.13186256E+04 E0= -.13186256E+04  d E =-.131863E+04  mag=    49.0000
   3 F= -.13189284E+04 E0= -.13189284E+04  d E =-.131893E+04  mag=    49.0000
   4 F= -.13190822E+04 E0= -.13190822E+04  d E =-.131908E+04  mag=    49.0000
   5 F= -.13191799E+04 E0= -.13191799E+04  d E =-.131918E+04  mag=    49.0000
   6 F= -.13192288E+04 E0= -.13192288E+04  d E =-.131923E+04  mag=    49.0000
   7 F= -.13192539E+04 E0= -.13192539E+04  d E =-.131925E+04  mag=    49.0000
   8 F= -.13192778E+04 E0= -.13192778E+04  d E =-.131928E+04  mag=    49.0000
   9 F= -.13192827E+04 E0= -.13192827E+04  d E =-.131928E+04  mag=    49.0000
  10 F= -.13192914E+04 E0= -.13192914E+04  d E =-.131929E+04  mag=    49.0000
  11 F= -.13192964E+04 E0= -.13192964E+04  d E =-.131930E+04  mag=    49.0000
  12 F= -.13193094E+04 E0= -.13193094E+04  d E =-.131931E+04  mag=    49.0000
  13 F= -.13193042E+04 E0= -.13193042E+04  d E =-.131930E+04  mag=    49.0000
   1 F= -.13193043E+04 E0= -.13193043E+04  d E =-.540262E-21  mag=    49.0000
   1 F= -.13193043E+04 E0= -.13193043E+04  d E =-.866709E-18  mag=    49.0000
   1 F= -.13193079E+04 E0= -.13193079E+04  d E =-.131931E+04  mag=    49.0000
   2 F= -.13193157E+04 E0= -.13193157E+04  d E =-.131932E+04  mag=    49.0000
   3 F= -.13193151E+04 E0= -.13193151E+04  d E =-.131932E+04  mag=    49.0000
   4 F= -.13193177E+04 E0= -.13193177E+04  d E =-.131932E+04  mag=    49.0000
   5 F= -.13193113E+04 E0= -.13193113E+04  d E =-.131931E+04  mag=    49.0000
   6 F= -.13193154E+04 E0= -.13193154E+04  d E =-.131932E+04  mag=    49.0000
   7 F= -.13192666E+04 E0= -.13192666E+04  d E =-.131927E+04  mag=    49.0000
   8 F= -.13193185E+04 E0= -.13193185E+04  d E =-.131932E+04  mag=    49.0000
   9 F= -.13193148E+04 E0= -.13193148E+04  d E =-.131931E+04  mag=    49.0000
  10 F= -.13193189E+04 E0= -.13193189E+04  d E =-.131932E+04  mag=    49.0000
  11 F= -.13193148E+04 E0= -.13193148E+04  d E =-.131931E+04  mag=    49.0000
  12 F= -.13193227E+04 E0= -.13193227E+04  d E =-.131932E+04  mag=    49.0000
   1 F= -.13193229E+04 E0= -.13193229E+04  d E =-.179903E-13  mag=    49.0000

       N       E                     dE             d eps       ncg     rms          rms(c)
DAV:   1    -0.131932285580E+04   -0.13193E+04   -0.14737E-03  1800   0.399E-01    0.848E-02
DAV:   2    -0.131932296155E+04   -0.10576E-03   -0.14134E-03  1560   0.913E-02    0.595E-02
DAV:   3    -0.131932293003E+04    0.31523E-04   -0.71856E-05   900   0.908E-02    0.508E-02
DAV:   4    -0.131932288429E+04    0.45739E-04   -0.46108E-05   900   0.565E-02
   1 F= -.13193229E+04 E0= -.13193229E+04  d E =-.179903E-13  mag=    49.0000

  free  energy   TOTEN  =     -1319.32288429 eV
  energy  without entropy=    -1319.32288429  energy(sigma->0) =    -1319.32288429
```

At this charge every ion could keep its nominal one. It started from PET-MAD's structure, slightly shaken. In 29 steps F fell by 2.83 eV, E0 ended at −1319.3229 eV, and the largest force ended at 0.038 eV/Å. The cell's moment is 49.00 μB, against 56.00 without the defect. The last 14 of those steps, a run of their own, and the second sampling of k took 35 min of wall time on 60 CPU cores.

Its atoms are Zn 1 to 9, Br 10 to 57, Ba 58 to 65 and Eu 66 to 72. These are the relaxed atoms nearest to the defect, and any others that moved far, with the moments that VASP found in their spheres.

| Atom | From the defect (Å) | Offset x, y, z (Å) | Moved (Å) | Moment (μB) |
|---|---|---|---|---|
| Zn3 (the defect's) | 0.00 | 0.00 0.00 0.00 | 1.03 | 0.00 |
| Br41 | 2.38 | 1.52 −1.27 −1.32 | 0.61 | 0.00 |
| Br12 | 2.43 | −1.34 1.33 −1.53 | 0.15 | −0.01 |
| Br30 | 2.46 | −1.11 −1.50 1.61 | 0.28 | 0.00 |
| Br20 | 2.77 | −0.29 2.08 1.81 | 0.49 | −0.01 |
| Br28 | 3.81 | −2.27 −2.41 −1.88 | 0.15 | −0.01 |
| Br37 | 3.86 | 2.56 2.43 −1.57 | 0.25 | −0.01 |
| Br34 | 3.89 | 3.37 0.99 1.66 | 0.22 | −0.01 |
| Zn5 | 4.17 | 0.47 −3.08 2.77 | 0.22 | 0.00 |
| Br51 | 4.25 | 2.65 −2.56 2.12 | 0.40 | −0.01 |
| Eu66 | 4.48 | −2.84 3.44 0.45 | 0.04 | 6.66 |
| Br10 | 4.54 | −4.03 1.04 1.80 | 0.01 | −0.02 |
| Zn2 | 5.01 | 0.47 4.26 2.60 | 0.27 | 0.00 |
| Eu68 | 5.10 | −2.98 −4.12 0.41 | 0.06 | 6.66 |

VASP's levels round the last filled one were these, in eV.

```
 spin component 1
 k-point     1 :       0.2300    0.2700    0.2920
  band No.  band energies     occupation
    341       0.8267      1.00000
    342       0.8294      1.00000
    343       0.8351      1.00000
    344       0.8558      1.00000
    345       0.8703      1.00000
    346       0.8974      1.00000
    347       3.1670      0.00000
    348       3.9979      0.00000
    349       4.1318      0.00000
    350       4.1772      0.00000
    351       4.4010      0.00000
    352       4.4338      0.00000
 spin component 2
 k-point     1 :       0.2300    0.2700    0.2920
  band No.  band energies     occupation
    292      -0.8100      1.00000
    293      -0.7699      1.00000
    294      -0.7365      1.00000
    295      -0.7168      1.00000
    296      -0.6652      1.00000
    297      -0.5568      1.00000
    298       3.1891      0.00000
    299       4.1054      0.00000
    300       4.2351      0.00000
    301       4.2717      0.00000
    302       4.4749      0.00000
    303       4.5220      0.00000
```

The mean potential at the atoms differs from the perfect cell's so that +0.061 eV is added to each, and the perfect cell's highest filled level, 0.772 eV, is taken away. The shares are from VASP's projections on the atoms.

| Spin | Band | Level (eV) | Filling | Atoms spanned | Largest shares |
|---|---|---|---|---|---|
| up | 341 | 0.12 | 1.00 | 1 | Eu70 98% |
| up | 342 | 0.12 | 1.00 | 1 | Eu70 99% |
| up | 343 | 0.12 | 1.00 | 1 | Eu70 98% |
| up | 344 | 0.15 | 1.00 | 1 | Eu70 98% |
| up | 345 | 0.16 | 1.00 | 1 | Eu70 98% |
| up | 346 | 0.19 | 1.00 | 1.1 | Eu70 97% |
| up | 347 | 2.46 | 0.00 | 4.9 | Zn3 41%, Br30 9%, Br41 9% |
| down | 297 | −1.27 | 1.00 | 6.3 | Br37 26%, Br40 26%, Br34 12% |
| down | 298 | 2.48 | 0.00 | 4.6 | Zn3 43%, Br30 9%, Br41 9% |

E_defect − E_perfect = −1319.3229 − (−1354.0757) = 34.753 eV.

With the second sampling of k the same atoms gave this.

```
   1 F= -.13193248E+04 E0= -.13193248E+04  d E =-.493340E-14  mag=    48.9996
```

There the difference is −1319.3248 − (−1354.0778) = 34.753 eV. The error bar is √(0.000² + 0.004²), which is rounded to 0.01 eV.

Against the pure elements, with E_F = 0, E_f = 34.753 + (−38.540) − (−8.562) = 4.78 ± 0.01 eV. It becomes 4.78 + (−6.72) − (−2.58) = 0.64 eV when Br-rich and 4.78 + (−4.12) − (0.02) = 0.64 eV when Br-poor.

##### Charge −1

VASP printed this energy after each step of the relaxation, in eV, and then these last iterations.

```
   1 F= -.13162534E+04 E0= -.13162534E+04  d E =-.557896E-45  mag=    50.0000
   1 F= -.13165779E+04 E0= -.13165779E+04  d E =-.926152E-23  mag=    50.0000
   1 F= -.13165780E+04 E0= -.13165780E+04  d E =-.207366E-15  mag=    50.0000
   1 F= -.13166202E+04 E0= -.13166202E+04  d E =-.131662E+04  mag=    50.0000
   2 F= -.13166805E+04 E0= -.13166805E+04  d E =-.131668E+04  mag=    50.0000
   3 F= -.13166899E+04 E0= -.13166899E+04  d E =-.131669E+04  mag=    50.0000
   4 F= -.13167071E+04 E0= -.13167071E+04  d E =-.131671E+04  mag=    50.0000
   5 F= -.13167056E+04 E0= -.13167056E+04  d E =-.131671E+04  mag=    50.0000
   6 F= -.13167174E+04 E0= -.13167174E+04  d E =-.131672E+04  mag=    50.0000
   7 F= -.13167157E+04 E0= -.13167157E+04  d E =-.131672E+04  mag=    50.0000
   8 F= -.13167243E+04 E0= -.13167243E+04  d E =-.131672E+04  mag=    50.0000
   9 F= -.13167154E+04 E0= -.13167154E+04  d E =-.131672E+04  mag=    50.0000
  10 F= -.13167267E+04 E0= -.13167267E+04  d E =-.131673E+04  mag=    50.0000
  11 F= -.13167204E+04 E0= -.13167204E+04  d E =-.131672E+04  mag=    50.0000
  12 F= -.13167289E+04 E0= -.13167289E+04  d E =-.131673E+04  mag=    50.0000
  13 F= -.13167248E+04 E0= -.13167248E+04  d E =-.131672E+04  mag=    50.0000
  14 F= -.13167298E+04 E0= -.13167298E+04  d E =-.131673E+04  mag=    50.0000
  15 F= -.13167243E+04 E0= -.13167243E+04  d E =-.131672E+04  mag=    50.0000
   1 F= -.13167246E+04 E0= -.13167246E+04  d E =-.125703E-36  mag=    50.0000

       N       E                     dE             d eps       ncg     rms          rms(c)
DAV:   1    -0.131672451056E+04   -0.13167E+04   -0.90622E-04  1515   0.244E-01    0.578E-02
DAV:   2    -0.131672458262E+04   -0.72059E-04   -0.87562E-04  1545   0.107E-01    0.113E-01
DAV:   3    -0.131672458711E+04   -0.44931E-05   -0.84861E-05   900   0.794E-02    0.104E-01
DAV:   4    -0.131672458714E+04   -0.26426E-07   -0.52366E-05   900   0.771E-02
   1 F= -.13167246E+04 E0= -.13167246E+04  d E =-.125703E-36  mag=    50.0000

  free  energy   TOTEN  =     -1316.72458714 eV
  energy  without entropy=    -1316.72458714  energy(sigma->0) =    -1316.72458714
```

It has 1 electron more than the nominal charges would give. It started from the perfect crystal's positions, with the bonds round one or two ions bent to hold the extra charge, slightly shaken. In 19 steps F fell by 0.47 eV, E0 ended at −1316.7246 eV, and the largest force ended at 0.089 eV/Å. The cell's moment is 50.00 μB, against 56.00 without the defect. The last 17 of those steps, a run of their own, and the second sampling of k took 45 min of wall time on 60 CPU cores.

Its atoms are Zn 1 to 9, Br 10 to 57, Ba 58 to 65 and Eu 66 to 72. These are the relaxed atoms nearest to the defect, and any others that moved far, with the moments that VASP found in their spheres.

| Atom | From the defect (Å) | Offset x, y, z (Å) | Moved (Å) | Moment (μB) |
|---|---|---|---|---|
| Zn3 (the defect's) | 0.00 | 0.00 0.00 0.00 | 0.50 | 0.38 |
| Br41 | 2.54 | 0.90 −1.52 −1.82 | 0.16 | 0.07 |
| Br12 | 2.75 | −1.88 1.27 −1.55 | 0.08 | 0.03 |
| Br30 | 3.05 | −1.89 −1.85 1.52 | 0.08 | 0.02 |
| Br20 | 3.16 | −1.09 2.12 2.08 | 0.07 | 0.01 |
| Br37 | 3.36 | 1.95 2.22 −1.60 | 0.17 | 0.00 |
| Br34 | 3.38 | 2.79 0.90 1.68 | 0.15 | 0.01 |
| Br51 | 3.82 | 1.88 −2.71 1.92 | 0.23 | −0.01 |
| Zn5 | 4.21 | −0.31 −3.25 2.66 | 0.06 | 0.00 |
| Br28 | 4.49 | −2.96 −2.68 −2.05 | 0.07 | −0.01 |
| Eu66 | 4.72 | −3.35 3.31 0.37 | 0.06 | 6.66 |
| Ba63 | 4.82 | 3.39 −0.09 −3.42 | 0.09 | 0.00 |
| Ba62 | 4.99 | −0.27 3.55 −3.50 | 0.02 | 0.00 |
| Br50 | 5.02 | 0.82 0.39 4.93 | 0.08 | 0.00 |

VASP's levels round the last filled one were these, in eV.

```
 spin component 1
 k-point     1 :       0.2300    0.2700    0.2920
  band No.  band energies     occupation
    342       0.6990      1.00000
    343       0.7193      1.00000
    344       0.7224      1.00000
    345       0.7340      1.00000
    346       0.7634      1.00000
    347       1.9778      1.00000
    348       3.9427      0.00000
    349       4.1423      0.00000
    350       4.1710      0.00000
    351       4.3810      0.00000
    352       4.4204      0.00000
    353       4.5021      0.00000
 spin component 2
 k-point     1 :       0.2300    0.2700    0.2920
  band No.  band energies     occupation
    292      -0.8227      1.00000
    293      -0.7818      1.00000
    294      -0.7752      1.00000
    295      -0.7332      1.00000
    296      -0.6986      1.00000
    297      -0.6771      1.00000
    298       3.0841      0.00000
    299       4.0634      0.00000
    300       4.2485      0.00000
    301       4.2835      0.00000
    302       4.4701      0.00000
    303       4.5380      0.00000
```

The mean potential at the atoms differs from the perfect cell's so that +0.061 eV is added to each, and the perfect cell's highest filled level, 0.772 eV, is taken away. The shares are from VASP's projections on the atoms.

| Spin | Band | Level (eV) | Filling | Atoms spanned | Largest shares |
|---|---|---|---|---|---|
| up | 347 | 1.27 | 1.00 | 3 | Zn3 55%, Br41 11%, Br12 7% |
| up | 348 | 3.23 | 0.00 | 15.5 | Zn9 19%, Zn7 10%, Eu71 5% |
| down | 297 | −1.39 | 1.00 | 10.4 | Br40 19%, Br51 15%, Br41 12% |
| down | 298 | 2.37 | 0.00 | 2.8 | Zn3 58%, Br41 11%, Br12 7% |

VASP's potentials at the atoms were these, in eV.

```
       1 -43.4458       2 -43.6439       3 -42.6181       4 -43.6669       5 -43.5525
       6 -43.7198       7 -43.8228       8 -43.6865       9 -43.8790      10 -69.4270
      11 -69.2824      12 -69.0236      13 -69.0396      14 -69.2495      15 -69.4378
      16 -68.7291      17 -68.6921      18 -69.2926      19 -69.0079      20 -69.0538
      21 -69.2016      22 -69.4380      23 -69.2936      24 -69.1071      25 -69.0187
      26 -69.2020      27 -69.3857      28 -68.7105      29 -68.7199      30 -69.0316
      31 -69.0941      32 -69.3809      33 -69.2837      34 -68.8507      35 -69.1009
      36 -69.0146      37 -68.6791      38 -69.1404      39 -69.3237      40 -68.6135
      41 -68.8043      42 -69.3268      43 -69.1791      44 -69.5180      45 -69.3274
      46 -69.4044      47 -69.1957      48 -69.0422      49 -69.0544      50 -68.9728
      51 -68.8590      52 -68.6689      53 -68.6928      54 -69.3991      55 -69.0902
      56 -69.5528      57 -69.3140      58 -43.7339      59 -43.7343      60 -43.6805
      61 -43.7630      62 -43.6579      63 -43.6943      64 -43.8068      65 -43.7329
      66 -45.5038      67 -45.5415      68 -45.4938      69 -45.5814      70 -45.4217
      71 -45.5823      72 -45.4564
```

The point-charge model gives +0.214 eV for the images. Beyond 6.38 Å the 33 far atoms' potentials differ from the model's by +0.032 V, with a scatter of 0.037 V. So E_corr = 0.214 − (−1)(0.032) = +0.246 eV.

E_defect − E_perfect = −1316.7246 − (−1354.0757) = 37.351 eV.

With the second sampling of k the same atoms gave this.

```
   1 F= -.13167318E+04 E0= -.13167318E+04  d E =-.118755E-44  mag=    50.0002
```

There the difference is −1316.7318 − (−1354.0778) = 37.346 eV. The error bar is √(0.005² + 0.037² + 0.011²), which is rounded to 0.04 eV.

Against the pure elements, with E_F = 0, E_f = 37.351 + (0.246) + (−38.540) − (−8.562) + (−1)(0.771) = 6.85 ± 0.04 eV. It becomes 6.85 + (−6.72) − (−2.58) = 2.71 eV when Br-rich and 6.85 + (−4.12) − (0.02) = 2.71 eV when Br-poor.

##### Its transition levels

Its lowest states cross where E_F = (6.85 − (4.78))/1 = 2.07 eV, from 0 to −1. This leaves out charge +1, for which no run reached a usable energy, and which could add a level or replace one.

#### The Br vacancy, on site Br2

##### Charge +1

VASP printed this energy after each step of the relaxation, in eV, and then these last iterations.

```
   1 F= -.13391320E+04 E0= -.13391320E+04  d E =-.189835E-15  mag=    56.0000
   1 F= -.13395785E+04 E0= -.13395785E+04  d E =-.133958E+04  mag=    56.0000
   2 F= -.13397888E+04 E0= -.13397888E+04  d E =-.133979E+04  mag=    56.0000
   3 F= -.13398529E+04 E0= -.13398529E+04  d E =-.133985E+04  mag=    56.0000
   4 F= -.13398580E+04 E0= -.13398580E+04  d E =-.133986E+04  mag=    56.0000
   5 F= -.13398822E+04 E0= -.13398822E+04  d E =-.133988E+04  mag=    56.0000
   6 F= -.13398819E+04 E0= -.13398819E+04  d E =-.133988E+04  mag=    56.0000
   7 F= -.13398934E+04 E0= -.13398934E+04  d E =-.133989E+04  mag=    56.0000
   8 F= -.13398921E+04 E0= -.13398921E+04  d E =-.133989E+04  mag=    56.0000
   9 F= -.13398983E+04 E0= -.13398983E+04  d E =-.133990E+04  mag=    56.0000
  10 F= -.13398990E+04 E0= -.13398990E+04  d E =-.133990E+04  mag=    56.0000
  11 F= -.13399011E+04 E0= -.13399011E+04  d E =-.133990E+04  mag=    56.0000
  12 F= -.13398995E+04 E0= -.13398995E+04  d E =-.133990E+04  mag=    56.0000
  13 F= -.13399005E+04 E0= -.13399005E+04  d E =-.133990E+04  mag=    56.0000
  14 F= -.13398985E+04 E0= -.13398985E+04  d E =-.133990E+04  mag=    56.0000
  15 F= -.13399016E+04 E0= -.13399016E+04  d E =-.133990E+04  mag=    56.0000
  16 F= -.13398977E+04 E0= -.13398977E+04  d E =-.133990E+04  mag=    56.0000
   1 F= -.13398979E+04 E0= -.13398979E+04  d E =-.221077E-16  mag=    56.0000

       N       E                     dE             d eps       ncg     rms          rms(c)
DAV:   1    -0.133989782407E+04   -0.13399E+04   -0.21743E-04  1104   0.273E-01    0.313E-02
DAV:   2    -0.133989787395E+04   -0.49887E-04   -0.54782E-04  1272   0.111E-01    0.492E-02
DAV:   3    -0.133989787824E+04   -0.42835E-05   -0.73230E-05   840   0.661E-02    0.349E-02
DAV:   4    -0.133989787966E+04   -0.14245E-05   -0.47262E-05   832   0.740E-02
   1 F= -.13398979E+04 E0= -.13398979E+04  d E =-.221077E-16  mag=    56.0000

  free  energy   TOTEN  =     -1339.89787966 eV
  energy  without entropy=    -1339.89787966  energy(sigma->0) =    -1339.89787966
```

At this charge every ion could keep its nominal one. It started from the perfect crystal's positions, slightly shaken. In 18 steps F fell by 0.77 eV, E0 ended at −1339.8979 eV, and the largest force ended at 0.060 eV/Å. The cell's moment is 56.00 μB, against 56.00 without the defect. The relaxation and the second sampling of k took 133 min of wall time on 16 CPU cores.

Its atoms are Zn 1 to 8, Br 9 to 55, Ba 56 to 63 and Eu 64 to 71. These are the relaxed atoms nearest to the defect, and any others that moved far, with the moments that VASP found in their spheres.

| Atom | From the defect (Å) | Offset x, y, z (Å) | Moved (Å) | Moment (μB) |
|---|---|---|---|---|
| Zn6 | 3.30 | 0.10 −0.08 −3.29 | 0.92 | 0.00 |
| Ba60 | 3.35 | 2.56 1.24 1.77 | 0.08 | 0.00 |
| Ba57 | 3.45 | −1.42 −2.57 1.81 | 0.16 | 0.00 |
| Br24 | 3.58 | 1.08 3.40 −0.31 | 0.20 | 0.00 |
| Br29 | 3.70 | −2.60 2.63 −0.17 | 0.04 | 0.00 |
| Br42 | 3.72 | −0.85 −2.17 −2.90 | 0.09 | −0.01 |
| Br19 | 3.73 | −3.55 −1.13 −0.28 | 0.11 | 0.00 |
| Br10 | 3.91 | 0.92 −1.07 3.65 | 0.09 | −0.01 |
| Br43 | 3.99 | 3.83 −1.10 −0.21 | 0.09 | 0.00 |
| Br25 | 4.00 | 2.25 0.71 −3.22 | 0.17 | −0.01 |
| Br12 | 4.04 | 0.97 −3.92 −0.15 | 0.13 | 0.00 |
| Br14 | 4.04 | −0.01 2.55 3.14 | 0.08 | −0.01 |
| Br40 | 4.24 | −1.58 1.52 −3.63 | 0.15 | −0.01 |
| Zn5 | 4.67 | 3.16 −3.32 −0.87 | 0.04 | 0.00 |

VASP's levels round the last filled one were these, in eV.

```
 spin component 1
 k-point     1 :       0.2300    0.2700    0.2920
  band No.  band energies     occupation
    343       0.7187      1.00000
    344       0.7218      1.00000
    345       0.7311      1.00000
    346       0.7428      1.00000
    347       0.7500      1.00000
    348       0.7613      1.00000
    349       3.6332      0.00000
    350       3.9293      0.00000
    351       4.0535      0.00000
    352       4.1430      0.00000
    353       4.3264      0.00000
    354       4.4177      0.00000
 spin component 2
 k-point     1 :       0.2300    0.2700    0.2920
  band No.  band energies     occupation
    287      -0.8345      1.00000
    288      -0.8123      1.00000
    289      -0.7888      1.00000
    290      -0.7824      1.00000
    291      -0.7206      1.00000
    292      -0.6892      1.00000
    293       3.6696      0.00000
    294       3.9896      0.00000
    295       4.1576      0.00000
    296       4.2635      0.00000
    297       4.4545      0.00000
    298       4.4915      0.00000
```

The mean potential at the atoms differs from the perfect cell's so that +0.073 eV is added to each, and the perfect cell's highest filled level, 0.772 eV, is taken away. The shares are from VASP's projections on the atoms.

| Spin | Band | Level (eV) | Filling | Atoms spanned | Largest shares |
|---|---|---|---|---|---|
| up | 348 | 0.06 | 1.00 | 1.3 | Eu71 89%, Eu66 6% |
| up | 349 | 2.93 | 0.00 | 5.9 | Zn6 34%, Br42 14%, Br25 14% |
| down | 292 | −1.39 | 1.00 | 9.1 | Br50 25%, Br39 14%, Br26 10% |
| down | 293 | 2.97 | 0.00 | 5.2 | Zn6 37%, Br42 15%, Br25 15% |

VASP's potentials at the atoms were these, in eV.

```
       1 -43.5991       2 -43.7177       3 -43.5681       4 -43.7006       5 -43.5718
       6 -44.4612       7 -43.6039       8 -43.7028       9 -69.3621      10 -69.0214
      11 -69.1083      12 -69.1094      13 -69.3121      14 -68.6929      15 -68.7593
      16 -69.2657      17 -69.0499      18 -69.4320      19 -69.3239      20 -69.3221
      21 -69.1657      22 -68.9446      23 -68.9353      24 -69.2319      25 -69.8232
      26 -68.6276      27 -68.6109      28 -69.2518      29 -69.0440      30 -69.4196
      31 -69.2004      32 -69.3493      33 -69.1770      34 -68.9366      35 -69.0309
      36 -69.0695      37 -69.3241      38 -68.5732      39 -68.5640      40 -69.7640
      41 -69.0112      42 -69.9751      43 -69.2673      44 -69.3061      45 -69.1805
      46 -68.9719      47 -68.9223      48 -69.0818      49 -69.2861      50 -68.5680
      51 -68.6653      52 -69.2357      53 -69.0198      54 -69.4447      55 -69.2000
      56 -43.6095      57 -43.8710      58 -43.6276      59 -43.6713      60 -43.8369
      61 -43.6286      62 -43.5956      63 -43.6328      64 -45.4778      65 -45.4797
      66 -45.4421      67 -45.4323      68 -45.4707      69 -45.5550      70 -45.5370
      71 -45.4210
```

The point-charge model gives +0.214 eV for the images. Beyond 6.38 Å the 38 far atoms' potentials differ from the model's by +0.086 V, with a scatter of 0.027 V. So E_corr = 0.214 − (+1)(0.086) = +0.128 eV.

E_defect − E_perfect = −1339.8979 − (−1354.0757) = 14.178 eV.

With the second sampling of k the same atoms gave this.

```
   1 F= -.13399007E+04 E0= -.13399007E+04  d E =-.238962E-16  mag=    55.9995
```

There the difference is −1339.9007 − (−1354.0778) = 14.177 eV. The error bar is √(0.001² + 0.027² + 0.010²), which is rounded to 0.03 eV.

Against the pure elements, with E_F = 0, E_f = 14.178 + (0.128) + (−13.063) + (+1)(0.771) = 2.01 ± 0.03 eV. It becomes 2.01 + (−0.19) = 1.82 eV when Br-rich and 2.01 + (−1.49) = 0.52 eV when Br-poor.

##### Charge −1

VASP printed this energy after each step of the relaxation, in eV, and then these last iterations.

```
   1 F= -.13337731E+04 E0= -.13337731E+04  d E =-.287005E-16  mag=    55.9990
   1 F= -.13345137E+04 E0= -.13345137E+04  d E =-.133451E+04  mag=    56.0000
   2 F= -.13350356E+04 E0= -.13350356E+04  d E =-.133504E+04  mag=    56.0000
   3 F= -.13353904E+04 E0= -.13353904E+04  d E =-.133539E+04  mag=    56.0000
   4 F= -.13356393E+04 E0= -.13356393E+04  d E =-.133564E+04  mag=    56.0000
   5 F= -.13357439E+04 E0= -.13357439E+04  d E =-.133574E+04  mag=    56.0000
   6 F= -.13357969E+04 E0= -.13357969E+04  d E =-.133580E+04  mag=    56.0000
   7 F= -.13358067E+04 E0= -.13358067E+04  d E =-.133581E+04  mag=    56.0000
   8 F= -.13358093E+04 E0= -.13358093E+04  d E =-.133581E+04  mag=    56.0000
   9 F= -.13358103E+04 E0= -.13358103E+04  d E =-.133581E+04  mag=    56.0000
  10 F= -.13358092E+04 E0= -.13358092E+04  d E =-.133581E+04  mag=    56.0000
  11 F= -.13358120E+04 E0= -.13358120E+04  d E =-.133581E+04  mag=    56.0000
  12 F= -.13358119E+04 E0= -.13358119E+04  d E =-.133581E+04  mag=    56.0000
  13 F= -.13358151E+04 E0= -.13358151E+04  d E =-.133582E+04  mag=    56.0000
  14 F= -.13358139E+04 E0= -.13358139E+04  d E =-.133581E+04  mag=    56.0000
  15 F= -.13358151E+04 E0= -.13358151E+04  d E =-.133582E+04  mag=    56.0000
   1 F= -.13358152E+04 E0= -.13358152E+04  d E =-.119978E-28  mag=    56.0000

       N       E                     dE             d eps       ncg     rms          rms(c)
DAV:   1    -0.133581514070E+04   -0.13358E+04   -0.82699E-05  1032   0.195E-01    0.198E-02
DAV:   2    -0.133581515249E+04   -0.11786E-04   -0.13232E-04  1008   0.806E-02    0.322E-02
DAV:   3    -0.133581515890E+04   -0.64081E-05   -0.71038E-05   824   0.547E-02    0.214E-02
DAV:   4    -0.133581516406E+04   -0.51652E-05   -0.50016E-05   824   0.568E-02
   1 F= -.13358152E+04 E0= -.13358152E+04  d E =-.119978E-28  mag=    56.0000

  free  energy   TOTEN  =     -1335.81516406 eV
  energy  without entropy=    -1335.81516406  energy(sigma->0) =    -1335.81516406
```

It has 2 electrons more than the nominal charges would give. It started from the perfect crystal's positions, slightly shaken. In 17 steps F fell by 2.04 eV, E0 ended at −1335.8152 eV, and the largest force ended at 0.045 eV/Å. The cell's moment is 56.00 μB, against 56.00 without the defect. The relaxation and the second sampling of k took 139 min of wall time on 16 CPU cores.

Its atoms are Zn 1 to 8, Br 9 to 55, Ba 56 to 63 and Eu 64 to 71. These are the relaxed atoms nearest to the defect, and any others that moved far, with the moments that VASP found in their spheres.

| Atom | From the defect (Å) | Offset x, y, z (Å) | Moved (Å) | Moment (μB) |
|---|---|---|---|---|
| Zn6 | 1.04 | 0.09 0.00 −1.03 | 1.38 | 0.00 |
| Ba57 | 3.12 | −1.29 −2.40 1.52 | 0.17 | 0.00 |
| Ba60 | 3.13 | 2.44 1.13 1.60 | 0.14 | 0.00 |
| Br24 | 3.73 | 1.09 3.56 −0.24 | 0.04 | 0.00 |
| Br29 | 3.74 | −2.62 2.66 −0.11 | 0.08 | 0.00 |
| Br42 | 3.74 | −0.86 −2.25 −2.86 | 0.12 | −0.03 |
| Br19 | 3.83 | −3.66 −1.06 −0.36 | 0.06 | 0.00 |
| Br10 | 3.92 | 0.92 −1.08 3.66 | 0.05 | −0.01 |
| Br40 | 4.00 | −1.59 1.41 −3.39 | 0.15 | −0.03 |
| Br25 | 4.00 | 2.07 0.59 −3.37 | 0.09 | −0.02 |
| Br14 | 4.05 | −0.02 2.55 3.14 | 0.06 | −0.01 |
| Br43 | 4.09 | 3.91 −1.16 −0.33 | 0.05 | 0.00 |
| Br12 | 4.19 | 1.07 −4.04 −0.27 | 0.07 | 0.00 |
| Br11 | 4.64 | −2.84 −0.25 3.66 | 0.05 | −0.01 |
| Eu70 | 5.54 | 0.60 2.99 −4.62 | 0.31 | 6.66 |

VASP's levels round the last filled one were these, in eV.

```
 spin component 1
 k-point     1 :       0.2300    0.2700    0.2920
  band No.  band energies     occupation
    344       0.8690      1.00000
    345       0.8725      1.00000
    346       0.8803      1.00000
    347       0.9040      1.00000
    348       0.9166      1.00000
    349       0.9509      1.00000
    350       3.8898      0.00000
    351       4.0386      0.00000
    352       4.1942      0.00000
    353       4.2372      0.00000
    354       4.3568      0.00000
    355       4.3921      0.00000
 spin component 2
 k-point     1 :       0.2300    0.2700    0.2920
  band No.  band energies     occupation
    288      -0.7831      1.00000
    289      -0.7490      1.00000
    290      -0.6035      1.00000
    291      -0.5595      1.00000
    292      -0.3576      1.00000
    293       0.7658      1.00000
    294       3.9906      0.00000
    295       4.1357      0.00000
    296       4.2483      0.00000
    297       4.3238      0.00000
    298       4.4240      0.00000
    299       4.4634      0.00000
```

The mean potential at the atoms differs from the perfect cell's so that +0.055 eV is added to each, and the perfect cell's highest filled level, 0.772 eV, is taken away. The shares are from VASP's projections on the atoms.

| Spin | Band | Level (eV) | Filling | Atoms spanned | Largest shares |
|---|---|---|---|---|---|
| up | 344 | 0.15 | 1.00 | 2 | Eu70 63%, Eu69 34% |
| up | 345 | 0.15 | 1.00 | 2.3 | Eu69 51%, Eu70 42% |
| up | 346 | 0.16 | 1.00 | 2.2 | Eu70 61%, Eu69 29%, Eu67 4% |
| up | 347 | 0.19 | 1.00 | 2.1 | Eu70 59%, Eu69 37% |
| up | 348 | 0.20 | 1.00 | 1.7 | Eu69 74%, Eu70 22% |
| up | 349 | 0.23 | 1.00 | 3.3 | Eu69 45%, Eu70 30%, Zn6 9% |
| up | 350 | 3.17 | 0.00 | 18.4 | Zn2 15%, Zn4 13%, Eu66 5% |
| down | 293 | 0.05 | 1.00 | 2.6 | Zn6 60%, Br42 10%, Br25 9% |
| down | 294 | 3.27 | 0.00 | 19 | Zn2 15%, Zn4 12%, Zn8 4% |

VASP's potentials at the atoms were these, in eV.

```
       1 -43.7172       2 -43.8813       3 -43.7483       4 -43.8716       5 -43.7150
       6 -42.0861       7 -43.7089       8 -43.8327       9 -69.3642      10 -69.1209
      11 -68.8870      12 -69.2391      13 -69.3880      14 -68.7657      15 -68.6022
      16 -69.4274      17 -69.1058      18 -69.5792      19 -69.3894      20 -69.4236
      21 -69.3190      22 -69.0112      23 -69.0226      24 -69.2389      25 -68.2947
      26 -68.6601      27 -68.6612      28 -69.3523      29 -69.1717      30 -69.5203
      31 -69.3845      32 -69.4133      33 -69.3492      34 -68.9933      35 -68.8871
      36 -69.2369      37 -69.3787      38 -68.6566      39 -68.7698      40 -68.2048
      41 -69.1367      42 -68.4493      43 -69.3786      44 -69.4501      45 -69.3370
      46 -68.9439      47 -69.1196      48 -69.2285      49 -69.4440      50 -68.7542
      51 -68.7007      52 -69.3464      53 -69.1457      54 -69.4643      55 -69.3618
      56 -43.7696      57 -43.9064      58 -43.7571      59 -43.7936      60 -43.8555
      61 -43.8216      62 -43.8003      63 -43.8115      64 -45.5883      65 -45.5841
      66 -45.6343      67 -45.3813      68 -45.4195      69 -45.2693      70 -45.2710
      71 -45.5677
```

The point-charge model gives +0.214 eV for the images. Beyond 6.38 Å the 36 far atoms' potentials differ from the model's by +0.065 V, with a scatter of 0.043 V. So E_corr = 0.214 − (−1)(0.065) = +0.279 eV.

E_defect − E_perfect = −1335.8152 − (−1354.0757) = 18.261 eV.

With the second sampling of k the same atoms gave this.

```
   1 F= -.13358207E+04 E0= -.13358207E+04  d E =-.315964E-18  mag=    55.9990
```

There the difference is −1335.8207 − (−1354.0778) = 18.257 eV. The error bar is √(0.003² + 0.043² + 0.006²), which is rounded to 0.05 eV.

Against the pure elements, with E_F = 0, E_f = 18.261 + (0.279) + (−13.063) + (−1)(0.771) = 4.71 ± 0.05 eV. It becomes 4.71 + (−0.19) = 4.51 eV when Br-rich and 4.71 + (−1.49) = 3.21 eV when Br-poor.

##### Its transition levels

Its lowest states cross where E_F = (4.71 − (2.01))/2 = 1.35 eV, from +1 to −1. This leaves out charge 0, for which no run reached a usable energy, and which could add a level or replace one.

#### The Br interstitial, from void 2

##### Charge 0, started as an atom caged in void 3

VASP printed this energy after each step of the relaxation, in eV, and then these last iterations.

```
   1 F= -.13647615E+04 E0= -.13647615E+04  d E =-.576707E-24  mag=    57.0000
   1 F= -.13659015E+04 E0= -.13658980E+04  d E =-.696437E-02  mag=    56.6345
   1 F= -.13663947E+04 E0= -.13663894E+04  d E =-.106959E-01  mag=    55.0002
   1 F= -.13666579E+04 E0= -.13666493E+04  d E =-.171687E-01  mag=    55.0000
   1 F= -.13667340E+04 E0= -.13667261E+04  d E =-.159246E-01  mag=    55.0000
   1 F= -.13668259E+04 E0= -.13668177E+04  d E =-.164151E-01  mag=    55.0000

       N       E                     dE             d eps       ncg     rms          rms(c)
DAV:   1    -0.136683100998E+04   -0.13668E+04   -0.13604E-01  2235   0.570E-01    0.453E+00
DAV:   2    -0.136682645180E+04    0.45582E-02   -0.10746E-01  1575   0.828E-01    0.204E+00
DAV:   3    -0.136682593761E+04    0.51419E-03   -0.75378E-03  1110   0.566E-01
   1 F= -.13668259E+04 E0= -.13668177E+04  d E =-.164151E-01  mag=    55.0000

  free  energy   TOTEN  =     -1366.82593761 eV
  energy  without entropy=    -1366.80952253  energy(sigma->0) =    -1366.81773007
```

It started from the perfect crystal's positions, slightly shaken. In 6 steps F fell by 2.06 eV, E0 ended at −1366.8177 eV, and the largest force ended at 0.232 eV/Å. The cell's moment is 55.00 μB, against 56.00 without the defect. The relaxation took 390 min of wall time on 60 CPU cores.

Its atoms are Zn 1 to 8, Br 9 to 57, Ba 58 to 65 and Eu 66 to 73. These are the relaxed atoms nearest to the defect, and any others that moved far, with the moments that VASP found in their spheres.

| Atom | From the defect (Å) | Offset x, y, z (Å) | Moved (Å) | Moment (μB) |
|---|---|---|---|---|
| Br57 (the defect's) | 0.00 | 0.00 0.00 0.00 |  | −0.03 |
| Eu72 | 3.01 | −2.83 0.83 0.59 | 0.24 | 6.52 |
| Eu69 | 3.11 | 0.64 −2.99 0.58 | 0.38 | 6.54 |
| Ba59 | 3.23 | 0.06 0.64 −3.16 | 0.15 | 0.00 |
| Br27 | 3.36 | 1.17 −2.22 −2.23 | 0.74 | −0.02 |
| Br29 | 3.38 | 2.55 −0.88 2.05 | 0.27 | −0.02 |
| Br9 | 3.41 | −0.78 2.35 2.34 | 0.69 | −0.02 |
| Br26 | 3.41 | −1.71 −1.73 2.39 | 0.36 | −0.01 |
| Br11 | 3.54 | 2.43 2.29 −1.17 | 0.12 | −0.02 |
| Br16 | 3.62 | −2.92 −0.33 −2.12 | 0.73 | −0.01 |
| Br12 | 3.65 | −1.45 3.15 −1.14 | 0.11 | −0.02 |
| Eu67 | 4.36 | 0.80 4.23 0.64 | 0.05 | 6.54 |
| Eu66 | 4.71 | 4.54 1.03 0.71 | 0.06 | 6.58 |
| Br24 | 4.87 | −1.65 −4.44 −1.11 | 0.17 | −0.01 |

VASP's levels round the last filled one were these, in eV.

```
 spin component 1
 k-point     1 :       0.2300    0.2700    0.2920
  band No.  band energies     occupation
    350       0.6749      0.99960
    351       0.6872      0.99346
    352       0.6938      0.97793
    353       0.6996      0.94540
    354       0.7090      0.82620
    355       0.7130      0.74321
    356       0.7218      0.51422
    357       4.0664      0.00000
    358       4.2320      0.00000
    359       4.3236      0.00000
    360       4.5105      0.00000
    361       4.5455      0.00000
 spin component 2
 k-point     1 :       0.2300    0.2700    0.2920
  band No.  band energies     occupation
    295      -0.6378      1.00000
    296      -0.6059      1.00000
    297      -0.5510      1.00000
    298      -0.4329      1.00000
    299      -0.2488      1.00000
    300       0.0485      1.00000
    301       4.1897      0.00000
    302       4.3559      0.00000
    303       4.4655      0.00000
    304       4.6325      0.00000
    305       4.6818      0.00000
    306       4.7433      0.00000
```

The mean potential at the atoms differs from the perfect cell's so that +0.003 eV is added to each, and the perfect cell's highest filled level, 0.772 eV, is taken away. The shares are from VASP's projections on the atoms.

| Spin | Band | Level (eV) | Filling | Atoms spanned | Largest shares |
|---|---|---|---|---|---|
| up | 355 | −0.06 | 0.74 | 3.6 | Eu73 43%, Eu67 26%, Eu66 12% |
| up | 356 | −0.05 | 0.51 | 5.2 | Eu72 27%, Eu69 26%, Eu68 14% |
| down | 300 | −0.72 | 1.00 | 3.5 | Br57 47%, Br27 22%, Br9 12% |
| down | 301 | 3.42 | 0.00 | 15.3 | Zn2 21%, Zn4 8%, Br46 5% |

The orbital that holds the hole, or part of it, spans 4.2 atoms and lies near the valence band's edge, so the hole has gone to the band. From this start the defect doesn't localise that carrier, so this isn't counted as a charge state of its own. The carrier is taken as free, which leaves out any weaker binding.

##### Charge 0, another start, started as an atom caged in void 2

VASP printed this energy after each step of the relaxation, in eV, and then these last iterations.

```
   1 F= -.13649076E+04 E0= -.13649071E+04  d E =-.957939E-03  mag=    56.9720
   1 F= -.13659594E+04 E0= -.13659520E+04  d E =-.146623E-01  mag=    55.9935
   1 F= -.13664950E+04 E0= -.13664877E+04  d E =-.145669E-01  mag=    55.0000
   1 F= -.13666682E+04 E0= -.13666609E+04  d E =-.146484E-01  mag=    55.0000
   1 F= -.13667844E+04 E0= -.13667759E+04  d E =-.169487E-01  mag=    55.0000

       N       E                     dE             d eps       ncg     rms          rms(c)
DAV:   1    -0.136679166645E+04   -0.13668E+04   -0.11601E-01  1935   0.644E-01    0.450E+00
DAV:   2    -0.136678483436E+04    0.68321E-02   -0.77195E-02  1125   0.935E-01    0.198E+00
DAV:   3    -0.136678438355E+04    0.45081E-03   -0.97305E-03  1110   0.586E-01
   1 F= -.13667844E+04 E0= -.13667759E+04  d E =-.169487E-01  mag=    55.0000

  free  energy   TOTEN  =     -1366.78438355 eV
  energy  without entropy=    -1366.76743481  energy(sigma->0) =    -1366.77590918
```

It started from the perfect crystal's positions, slightly shaken. In 5 steps F fell by 1.88 eV, E0 ended at −1366.7759 eV, and the largest force ended at 0.266 eV/Å. The relaxation hadn't ended, with about 0.08 eV still to gain, so the energy is an upper bound. The cell's moment is 55.00 μB, against 56.00 without the defect. The relaxation took 390 min of wall time on 60 CPU cores.

Its atoms are Zn 1 to 8, Br 9 to 57, Ba 58 to 65 and Eu 66 to 73. These are the relaxed atoms nearest to the defect, and any others that moved far, with the moments that VASP found in their spheres.

| Atom | From the defect (Å) | Offset x, y, z (Å) | Moved (Å) | Moment (μB) |
|---|---|---|---|---|
| Br57 (the defect's) | 0.00 | 0.00 0.00 0.00 |  | −0.03 |
| Eu72 | 2.98 | −2.80 0.86 0.51 | 0.26 | 6.54 |
| Eu69 | 3.15 | 0.62 −3.05 0.50 | 0.36 | 6.56 |
| Ba59 | 3.23 | 0.06 0.62 −3.17 | 0.17 | 0.00 |
| Br29 | 3.29 | 2.49 −0.89 1.96 | 0.21 | −0.02 |
| Br26 | 3.34 | −1.66 −1.75 2.31 | 0.32 | −0.01 |
| Br27 | 3.40 | 1.23 −2.23 −2.25 | 0.69 | −0.01 |
| Br9 | 3.48 | −0.86 2.44 2.34 | 0.84 | −0.02 |
| Br11 | 3.61 | 2.49 2.30 −1.26 | 0.19 | −0.02 |
| Br16 | 3.68 | −2.95 −0.34 −2.17 | 0.74 | −0.01 |
| Br12 | 3.69 | −1.48 3.16 −1.20 | 0.14 | −0.02 |
| Eu67 | 4.32 | 0.82 4.20 0.58 | 0.05 | 6.55 |
| Eu66 | 4.69 | 4.54 0.99 0.65 | 0.04 | 6.59 |
| Br19 | 4.91 | 3.05 3.01 2.40 | 0.07 | −0.02 |

VASP's levels round the last filled one were these, in eV.

```
 spin component 1
 k-point     1 :       0.2300    0.2700    0.2920
  band No.  band energies     occupation
    350       0.6800      0.99714
    351       0.6855      0.99113
    352       0.6896      0.98126
    353       0.6978      0.93397
    354       0.7045      0.84798
    355       0.7132      0.65962
    356       0.7159      0.58911
    357       4.0638      0.00000
    358       4.2274      0.00000
    359       4.3148      0.00000
    360       4.5058      0.00000
    361       4.5495      0.00000
 spin component 2
 k-point     1 :       0.2300    0.2700    0.2920
  band No.  band energies     occupation
    295      -0.6316      1.00000
    296      -0.5876      1.00000
    297      -0.5502      1.00000
    298      -0.4417      1.00000
    299      -0.2999      1.00000
    300      -0.0805      1.00000
    301       4.1853      0.00000
    302       4.3502      0.00000
    303       4.4543      0.00000
    304       4.6274      0.00000
    305       4.6745      0.00000
    306       4.7480      0.00000
```

The mean potential at the atoms differs from the perfect cell's so that +0.001 eV is added to each, and the perfect cell's highest filled level, 0.772 eV, is taken away. The shares are from VASP's projections on the atoms.

| Spin | Band | Level (eV) | Filling | Atoms spanned | Largest shares |
|---|---|---|---|---|---|
| up | 355 | −0.06 | 0.66 | 4.6 | Eu67 31%, Eu70 25%, Eu73 19% |
| up | 356 | −0.05 | 0.59 | 5.5 | Eu72 26%, Eu69 23%, Eu73 18% |
| down | 300 | −0.85 | 1.00 | 3.9 | Br57 44%, Br27 20%, Br9 13% |
| down | 301 | 3.41 | 0.00 | 15.4 | Zn2 20%, Zn4 8%, Br46 5% |

The orbital that holds the hole, or part of it, spans 4.6 atoms and lies near the valence band's edge, so the hole has gone to the band. From this start the defect doesn't localise that carrier, so this isn't counted as a charge state of its own. The carrier is taken as free, which leaves out any weaker binding.

##### Charge 0, another start, from void 1

VASP printed this energy after each step of the relaxation, in eV, and then these last iterations.

```
   1 F= -.13666538E+04 E0= -.13666456E+04  d E =-.165348E-01  mag=    55.0000
   1 F= -.13664208E+04 E0= -.13664125E+04  d E =-.136642E+04  mag=    55.0000
   2 F= -.13665018E+04 E0= -.13664933E+04  d E =-.136650E+04  mag=    55.0000
   3 F= -.13665725E+04 E0= -.13665640E+04  d E =-.136657E+04  mag=    55.0000
   1 F= -.13666974E+04 E0= -.13666897E+04  d E =-.154304E-01  mag=    55.0000

       N       E                     dE             d eps       ncg     rms          rms(c)
...
DAV:  51    -0.136669573811E+04   -0.64342E-03   -0.95216E-04  1140   0.200E-01    0.342E+00
DAV:  52    -0.136669657103E+04   -0.83293E-03   -0.15259E-02  1305   0.778E-01    0.343E+00
DAV:  53    -0.136669746430E+04   -0.89327E-03   -0.17660E-03  1590   0.189E-01    0.336E+00
DAV:  54    -0.136669729912E+04    0.16519E-03   -0.60649E-04  1080   0.180E-01    0.332E+00
DAV:  55    -0.136669747951E+04   -0.18040E-03   -0.27631E-04  1080   0.108E-01    0.334E+00
DAV:  56    -0.136669744438E+04    0.35134E-04   -0.17455E-04   885   0.135E-01
   1 F= -.13666974E+04 E0= -.13666897E+04  d E =-.154304E-01  mag=    55.0000

  free  energy   TOTEN  =     -1366.69744438 eV
  energy  without entropy=    -1366.68201398  energy(sigma->0) =    -1366.68972918
```

It started from PET-OMat's structure, with the bonds round one or two ions bent to hold the extra charge, slightly shaken. In 5 steps F fell by 0.04 eV, E0 ended at −1366.6897 eV, and the largest force ended at 0.388 eV/Å. The relaxation hadn't ended, with about 0.13 eV still to gain, so the energy is an upper bound. The cell's moment is 55.00 μB, against 56.00 without the defect. The relaxation took 205 min of wall time on 60 CPU cores.

Its atoms are Zn 1 to 8, Br 9 to 57, Ba 58 to 65 and Eu 66 to 73. These are the relaxed atoms nearest to the defect, and any others that moved far, with the moments that VASP found in their spheres.

| Atom | From the defect (Å) | Offset x, y, z (Å) | Moved (Å) | Moment (μB) |
|---|---|---|---|---|
| Br57 (the defect's) | 0.00 | 0.00 0.00 0.00 |  | −0.02 |
| Zn2 | 2.84 | −0.01 0.66 2.77 | 0.13 | 0.00 |
| Eu67 | 3.07 | −3.01 −0.25 0.52 | 0.13 | 6.61 |
| Eu66 | 3.14 | 0.42 −3.08 0.45 | 0.47 | 6.47 |
| Br36 | 3.29 | 2.46 −1.46 −1.62 | 0.40 | −0.02 |
| Ba62 | 3.29 | −0.04 0.02 −3.29 | 0.09 | 0.00 |
| Br19 | 3.34 | −1.11 −1.58 2.73 | 0.56 | −0.02 |
| Br11 | 3.41 | −1.88 −2.48 −1.39 | 0.34 | −0.02 |
| Br17 | 3.43 | −1.62 2.33 1.93 | 0.26 | −0.02 |
| Br38 | 3.49 | 2.20 1.58 2.19 | 0.31 | −0.01 |
| Br52 | 3.58 | 1.18 2.76 −1.96 | 0.30 | −0.02 |
| Br15 | 3.63 | −2.79 1.23 −1.98 | 0.33 | −0.01 |
| Eu68 | 4.16 | 0.64 4.06 0.62 | 0.12 | 6.48 |
| Eu71 | 4.36 | 4.32 −0.20 0.54 | 0.11 | 6.59 |
| Eu69 | 7.93 | −3.02 7.32 0.46 | 0.05 | 6.44 |

VASP's levels round the last filled one were these, in eV.

```
 spin component 1
 k-point     1 :       0.2300    0.2700    0.2920
  band No.  band energies     occupation
    350       0.6315      0.99822
    351       0.6411      0.98730
    352       0.6431      0.98179
    353       0.6461      0.96992
    354       0.6573      0.86132
    355       0.6634      0.74434
    356       0.6742      0.45720
    357       4.0198      0.00000
    358       4.1521      0.00000
    359       4.2225      0.00000
    360       4.3856      0.00000
    361       4.5145      0.00000
 spin component 2
 k-point     1 :       0.2300    0.2700    0.2920
  band No.  band energies     occupation
    295      -0.5755      1.00000
    296      -0.5273      1.00000
    297      -0.4820      1.00000
    298      -0.3850      1.00000
    299      -0.2805      1.00000
    300      -0.1680      1.00000
    301       4.1298      0.00000
    302       4.2466      0.00000
    303       4.3625      0.00000
    304       4.5387      0.00000
    305       4.6386      0.00000
    306       4.6868      0.00000
```

The mean potential at the atoms differs from the perfect cell's so that +0.004 eV is added to each, and the perfect cell's highest filled level, 0.772 eV, is taken away. The shares are from VASP's projections on the atoms.

| Spin | Band | Level (eV) | Filling | Atoms spanned | Largest shares |
|---|---|---|---|---|---|
| up | 355 | −0.11 | 0.74 | 4.3 | Eu69 36%, Eu68 23%, Eu71 16% |
| up | 356 | −0.09 | 0.46 | 4 | Eu66 39%, Eu69 23%, Eu68 21% |
| down | 300 | −0.94 | 1.00 | 4.8 | Br57 36%, Br17 20%, Br36 18% |
| down | 301 | 3.36 | 0.00 | 19.1 | Zn2 14%, Zn8 12%, Zn6 7% |

The orbital that holds the hole, or part of it, spans 4.3 atoms and lies near the valence band's edge, so the hole has gone to the band. From this start the defect doesn't localise that carrier, so this isn't counted as a charge state of its own. The carrier is taken as free, which leaves out any weaker binding.

##### Charge −1, from void 1

VASP printed this energy after each step of the relaxation, in eV, and then these last iterations.

```
   1 F= -.13659185E+04 E0= -.13659185E+04  d E =-.292823E-32  mag=    56.0000
   1 F= -.13660272E+04 E0= -.13660272E+04  d E =-.972487E-35  mag=    56.0000
   1 F= -.13661009E+04 E0= -.13661009E+04  d E =-.237306E-19  mag=    56.0000
   1 F= -.13661115E+04 E0= -.13661115E+04  d E =-.321806E-23  mag=    56.0000
   1 F= -.13661101E+04 E0= -.13661101E+04  d E =-.209869E-11  mag=    56.0000
   1 F= -.13661173E+04 E0= -.13661173E+04  d E =-.153181E-17  mag=    56.0000
   1 F= -.13660719E+04 E0= -.13660719E+04  d E =-.326927E-28  mag=    56.0000
   1 F= -.13661224E+04 E0= -.13661224E+04  d E =-.716607E-21  mag=    56.0000
   1 F= -.13661237E+04 E0= -.13661237E+04  d E =-.463282E-18  mag=    56.0000
   1 F= -.13661223E+04 E0= -.13661223E+04  d E =-.928367E-17  mag=    56.0000

       N       E                     dE             d eps       ncg     rms          rms(c)
...
DAV:  14    -0.136612524004E+04    0.97844E-03   -0.73906E-04  1500   0.241E-01    0.430E-01
DAV:  15    -0.136612435125E+04    0.88878E-03   -0.87208E-04  1485   0.150E-01    0.326E-01
DAV:  16    -0.136612280570E+04    0.15456E-02   -0.15413E-03  1800   0.346E-01    0.333E-01
DAV:  17    -0.136612232278E+04    0.48292E-03   -0.26219E-03  1860   0.276E-01    0.292E-01
DAV:  18    -0.136612233665E+04   -0.13868E-04   -0.18298E-03  1890   0.212E-01    0.190E-01
DAV:  19    -0.136612229073E+04    0.45924E-04   -0.51657E-04  1320   0.183E-01
   1 F= -.13661223E+04 E0= -.13661223E+04  d E =-.928367E-17  mag=    56.0000

  free  energy   TOTEN  =     -1366.12229073 eV
  energy  without entropy=    -1366.12229073  energy(sigma->0) =    -1366.12229073
```

At this charge every ion could keep its nominal one. It started from PET-OMat's structure, slightly shaken. In 10 steps F fell by 0.20 eV, E0 ended at −1366.1223 eV, and the largest force ended at 0.035 eV/Å. The cell's moment is 56.00 μB, against 56.00 without the defect. The relaxation and the second sampling of k took 84 min of wall time on 60 CPU cores.

Its atoms are Zn 1 to 8, Br 9 to 57, Ba 58 to 65 and Eu 66 to 73. These are the relaxed atoms nearest to the defect, and any others that moved far, with the moments that VASP found in their spheres.

| Atom | From the defect (Å) | Offset x, y, z (Å) | Moved (Å) | Moment (μB) |
|---|---|---|---|---|
| Br57 (the defect's) | 0.00 | 0.00 0.00 0.00 |  | −0.02 |
| Zn2 | 2.77 | −0.07 0.70 2.68 | 0.17 | 0.00 |
| Eu67 | 3.08 | −3.04 −0.22 0.48 | 0.20 | 6.66 |
| Eu66 | 3.15 | 0.36 −3.10 0.41 | 0.38 | 6.66 |
| Ba62 | 3.28 | −0.11 0.05 −3.28 | 0.12 | 0.00 |
| Br36 | 3.30 | 2.40 −1.46 −1.72 | 0.48 | −0.01 |
| Br19 | 3.36 | −1.15 −1.54 2.75 | 0.59 | −0.01 |
| Br11 | 3.44 | −1.88 −2.45 −1.50 | 0.32 | −0.02 |
| Br38 | 3.48 | 2.16 1.63 2.18 | 0.34 | −0.01 |
| Br17 | 3.49 | −1.70 2.38 1.91 | 0.27 | −0.02 |
| Br52 | 3.62 | 1.16 2.75 −2.04 | 0.25 | −0.01 |
| Br15 | 3.69 | −2.79 1.39 −1.97 | 0.20 | −0.01 |
| Eu68 | 4.08 | 0.59 4.01 0.55 | 0.15 | 6.66 |
| Eu71 | 4.27 | 4.24 −0.10 0.45 | 0.12 | 6.66 |

VASP's levels round the last filled one were these, in eV.

```
 spin component 1
 k-point     1 :       0.2300    0.2700    0.2920
  band No.  band energies     occupation
    351       0.8554      1.00000
    352       0.8582      1.00000
    353       0.8625      1.00000
    354       0.8789      1.00000
    355       0.8905      1.00000
    356       0.9130      1.00000
    357       4.0504      0.00000
    358       4.1820      0.00000
    359       4.2591      0.00000
    360       4.4275      0.00000
    361       4.5494      0.00000
    362       4.6097      0.00000
 spin component 2
 k-point     1 :       0.2300    0.2700    0.2920
  band No.  band energies     occupation
    295      -0.6124      1.00000
    296      -0.5867      1.00000
    297      -0.5636      1.00000
    298      -0.4672      1.00000
    299      -0.3765      1.00000
    300      -0.2555      1.00000
    301       4.1470      0.00000
    302       4.2671      0.00000
    303       4.3653      0.00000
    304       4.5424      0.00000
    305       4.6268      0.00000
    306       4.6942      0.00000
```

The mean potential at the atoms differs from the perfect cell's so that −0.087 eV is added to each, and the perfect cell's highest filled level, 0.772 eV, is taken away. The shares are from VASP's projections on the atoms.

| Spin | Band | Level (eV) | Filling | Atoms spanned | Largest shares |
|---|---|---|---|---|---|
| up | 356 | 0.05 | 1.00 | 1.1 | Eu67 95% |
| up | 357 | 3.19 | 0.00 | 24 | Zn8 12%, Zn6 9%, Zn2 8% |
| down | 300 | −1.11 | 1.00 | 5.1 | Br57 34%, Br36 19%, Br17 19% |
| down | 301 | 3.29 | 0.00 | 21.9 | Zn2 12%, Zn8 11%, Zn6 8% |

VASP's potentials at the atoms were these, in eV.

```
       1 -43.5769       2 -43.5144       3 -43.5218       4 -43.6215       5 -43.5576
       6 -43.6894       7 -43.4689       8 -43.6868       9 -69.1949      10 -69.1200
      11 -68.8131      12 -68.7399      13 -69.0717      14 -69.2102      15 -68.4239
      16 -68.5649      17 -68.9952      18 -68.9936      19 -69.0469      20 -69.2054
      21 -69.3067      22 -69.1177      23 -68.8678      24 -68.8928      25 -68.9513
      26 -69.2496      27 -68.5572      28 -68.4761      29 -69.1615      30 -68.9460
      31 -69.3571      32 -69.1745      33 -69.3720      34 -69.0635      35 -68.7483
      36 -68.6470      37 -69.0343      38 -69.0584      39 -68.5025      40 -68.3908
      41 -69.2159      42 -69.0015      43 -69.3609      44 -69.1262      45 -69.2412
      46 -68.8170      47 -68.8082      48 -68.7363      49 -69.0285      50 -69.0674
      51 -68.5323      52 -68.4562      53 -69.1950      54 -68.8626      55 -69.3519
      56 -69.0783      57 -68.5520      58 -43.5376      59 -43.4761      60 -43.5682
      61 -43.5641      62 -43.4683      63 -43.4138      64 -43.5411      65 -43.5263
      66 -45.3566      67 -45.2669      68 -45.4547      69 -45.4023      70 -45.3743
      71 -45.4757      72 -45.3753      73 -45.3286
```

The point-charge model gives +0.214 eV for the images. Beyond 6.38 Å the 40 far atoms' potentials differ from the model's by −0.131 V, with a scatter of 0.047 V. So E_corr = 0.214 − (−1)(−0.131) = +0.083 eV.

E_defect − E_perfect = −1366.1223 − (−1354.0757) = −12.047 eV.

With the second sampling of k the same atoms gave this.

```
   1 F= -.13661246E+04 E0= -.13661246E+04  d E =-.135466E-15  mag=    56.0002
```

There the difference is −1366.1246 − (−1354.0778) = −12.047 eV. The error bar is √(0.000² + 0.047² + 0.004²), which is rounded to 0.05 eV.

Against the pure elements, with E_F = 0, E_f = −12.047 + (0.083) − (−13.063) + (−1)(0.771) = 0.33 ± 0.05 eV. It becomes 0.33 − (−0.19) = 0.52 eV when Br-rich and 0.33 − (−1.49) = 1.82 eV when Br-poor.

##### Charge −1, another start

VASP printed this energy after each step of the relaxation, in eV, and then these last iterations.

```
   1 F= -.13655417E+04 E0= -.13655417E+04  d E =-.111378E-51  mag=    56.0000
   1 F= -.13658018E+04 E0= -.13658018E+04  d E =-.136580E+04  mag=    56.0000
   2 F= -.13659679E+04 E0= -.13659679E+04  d E =-.136597E+04  mag=    56.0000
   3 F= -.13660053E+04 E0= -.13660053E+04  d E =-.136601E+04  mag=    56.0000
   4 F= -.13660238E+04 E0= -.13660238E+04  d E =-.136602E+04  mag=    56.0000
   5 F= -.13660250E+04 E0= -.13660250E+04  d E =-.136602E+04  mag=    56.0000
   6 F= -.13660288E+04 E0= -.13660288E+04  d E =-.136603E+04  mag=    56.0000
   7 F= -.13660245E+04 E0= -.13660245E+04  d E =-.136602E+04  mag=    56.0000
   8 F= -.13660298E+04 E0= -.13660298E+04  d E =-.136603E+04  mag=    56.0000
   9 F= -.13660153E+04 E0= -.13660153E+04  d E =-.136602E+04  mag=    56.0000
  10 F= -.13660410E+04 E0= -.13660410E+04  d E =-.136604E+04  mag=    56.0000
  11 F= -.13660321E+04 E0= -.13660321E+04  d E =-.136603E+04  mag=    56.0000
  12 F= -.13660428E+04 E0= -.13660428E+04  d E =-.136604E+04  mag=    56.0000
  13 F= -.13660409E+04 E0= -.13660409E+04  d E =-.136604E+04  mag=    56.0000
  14 F= -.13660453E+04 E0= -.13660453E+04  d E =-.136605E+04  mag=    56.0000
  15 F= -.13660458E+04 E0= -.13660458E+04  d E =-.136605E+04  mag=    56.0000
  16 F= -.13660476E+04 E0= -.13660476E+04  d E =-.136605E+04  mag=    56.0000
  17 F= -.13660461E+04 E0= -.13660461E+04  d E =-.136605E+04  mag=    56.0000
  18 F= -.13660485E+04 E0= -.13660485E+04  d E =-.136605E+04  mag=    56.0000
  19 F= -.13660459E+04 E0= -.13660459E+04  d E =-.136605E+04  mag=    56.0000
   1 F= -.13660460E+04 E0= -.13660460E+04  d E =-.114223E-15  mag=    56.0000

       N       E                     dE             d eps       ncg     rms          rms(c)
DAV:   1    -0.136604601044E+04   -0.13660E+04   -0.10610E-04  1000   0.181E-01    0.225E-02
DAV:   2    -0.136604602568E+04   -0.15244E-04   -0.17629E-04  1008   0.931E-02    0.360E-02
DAV:   3    -0.136604603293E+04   -0.72425E-05   -0.83904E-05   856   0.610E-02    0.184E-02
DAV:   4    -0.136604603635E+04   -0.34282E-05   -0.53001E-05   856   0.689E-02
   1 F= -.13660460E+04 E0= -.13660460E+04  d E =-.114223E-15  mag=    56.0000

  free  energy   TOTEN  =     -1366.04603635 eV
  energy  without entropy=    -1366.04603635  energy(sigma->0) =    -1366.04603635
```

At this charge every ion could keep its nominal one. It started from PET-MAD's structure, slightly shaken. In 21 steps F fell by 0.50 eV, E0 ended at −1366.0460 eV, and the largest force ended at 0.073 eV/Å. The cell's moment is 56.00 μB, against 56.00 without the defect. The relaxation and the second sampling of k took 95 min of wall time on 16 CPU cores.

Its atoms are Zn 1 to 8, Br 9 to 57, Ba 58 to 65 and Eu 66 to 73. These are the relaxed atoms nearest to the defect, and any others that moved far, with the moments that VASP found in their spheres.

| Atom | From the defect (Å) | Offset x, y, z (Å) | Moved (Å) | Moment (μB) |
|---|---|---|---|---|
| Br57 (the defect's) | 0.00 | 0.00 0.00 0.00 |  | −0.02 |
| Eu72 | 2.98 | −2.77 0.91 0.62 | 0.20 | 6.66 |
| Eu69 | 3.08 | 0.73 −2.93 0.60 | 0.37 | 6.66 |
| Ba59 | 3.16 | 0.15 0.71 −3.07 | 0.19 | 0.00 |
| Br27 | 3.36 | 1.28 −2.17 −2.22 | 0.78 | −0.01 |
| Br26 | 3.37 | −1.55 −1.60 2.52 | 0.43 | −0.01 |
| Br29 | 3.39 | 2.59 −0.76 2.06 | 0.20 | −0.02 |
| Br9 | 3.44 | −0.67 2.41 2.35 | 0.68 | −0.02 |
| Br16 | 3.58 | −2.87 −0.23 −2.13 | 0.81 | −0.01 |
| Br11 | 3.65 | 2.55 2.35 −1.16 | 0.11 | −0.02 |
| Br12 | 3.67 | −1.33 3.22 −1.15 | 0.10 | −0.01 |
| Eu67 | 4.46 | 0.93 4.31 0.68 | 0.04 | 6.66 |
| Br24 | 4.74 | −1.53 −4.35 −1.09 | 0.17 | −0.01 |
| Eu66 | 4.85 | 4.67 1.09 0.74 | 0.04 | 6.66 |

VASP's levels round the last filled one were these, in eV.

```
 spin component 1
 k-point     1 :       0.2300    0.2700    0.2920
  band No.  band energies     occupation
    351       0.9178      1.00000
    352       0.9240      1.00000
    353       0.9344      1.00000
    354       0.9444      1.00000
    355       0.9727      1.00000
    356       0.9954      1.00000
    357       4.0874      0.00000
    358       4.2559      0.00000
    359       4.3576      0.00000
    360       4.5106      0.00000
    361       4.5761      0.00000
    362       4.6307      0.00000
 spin component 2
 k-point     1 :       0.2300    0.2700    0.2920
  band No.  band energies     occupation
    295      -0.6378      1.00000
    296      -0.5973      1.00000
    297      -0.5320      1.00000
    298      -0.4458      1.00000
    299      -0.2299      1.00000
    300       0.0138      1.00000
    301       4.1934      0.00000
    302       4.3532      0.00000
    303       4.4704      0.00000
    304       4.5965      0.00000
    305       4.6728      0.00000
    306       4.7152      0.00000
```

The mean potential at the atoms differs from the perfect cell's so that −0.086 eV is added to each, and the perfect cell's highest filled level, 0.772 eV, is taken away. The shares are from VASP's projections on the atoms.

| Spin | Band | Level (eV) | Filling | Atoms spanned | Largest shares |
|---|---|---|---|---|---|
| up | 355 | 0.12 | 1.00 | 1.2 | Eu72 93% |
| up | 356 | 0.14 | 1.00 | 1.1 | Eu72 93% |
| up | 357 | 3.23 | 0.00 | 17.8 | Zn2 18%, Zn4 8%, Eu66 5% |
| down | 300 | −0.84 | 1.00 | 3.6 | Br57 47%, Br27 20%, Br9 11% |
| down | 301 | 3.34 | 0.00 | 16.9 | Zn2 19%, Zn4 8%, Zn8 5% |

VASP's potentials at the atoms were these, in eV.

```
       1 -43.4957       2 -43.7287       3 -43.5381       4 -43.6182       5 -43.4725
       6 -43.5668       7 -43.4994       8 -43.6088       9 -69.0473      10 -69.0738
      11 -68.7891      12 -68.7277      13 -68.9362      14 -69.2463      15 -68.4765
      16 -68.3700      17 -69.2173      18 -68.8772      19 -69.4223      20 -69.0948
      21 -69.1942      22 -68.9980      23 -68.6821      24 -68.9287      25 -69.0073
      26 -68.9926      27 -68.3257      28 -68.5218      29 -69.1550      30 -68.9500
      31 -69.2277      32 -69.2157      33 -69.1985      34 -69.1813      35 -68.8418
      36 -68.8845      37 -69.0568      38 -69.2867      39 -68.5477      40 -68.6257
      41 -69.1807      42 -68.9651      43 -69.3276      44 -69.1184      45 -69.2487
      46 -69.1678      47 -68.7490      48 -68.8485      49 -69.0399      50 -69.2344
      51 -68.5657      52 -68.5460      53 -69.1555      54 -68.9537      55 -69.2198
      56 -69.2059      57 -68.0752      58 -43.5702      59 -43.3636      60 -43.5073
      61 -43.6138      62 -43.5179      63 -43.5830      64 -43.4438      65 -43.6074
      66 -45.4004      67 -45.3094      68 -45.3586      69 -45.3262      70 -45.3859
      71 -45.3474      72 -45.1947      73 -45.2858
```

The point-charge model gives +0.214 eV for the images. Beyond 6.38 Å the 39 far atoms' potentials differ from the model's by −0.120 V, with a scatter of 0.043 V. So E_corr = 0.214 − (−1)(−0.120) = +0.095 eV.

E_defect − E_perfect = −1366.0460 − (−1354.0757) = −11.970 eV.

With the second sampling of k the same atoms gave this.

```
   1 F= -.13660426E+04 E0= -.13660426E+04  d E =-.772904E-41  mag=    55.9991
```

There the difference is −1366.0426 − (−1354.0778) = −11.965 eV. The error bar is √(0.006² + 0.043² + 0.009²), which is rounded to 0.05 eV.

Against the pure elements, with E_F = 0, E_f = −11.970 + (0.095) − (−13.063) + (−1)(0.771) = 0.42 ± 0.05 eV. It becomes 0.42 − (−0.19) = 0.61 eV when Br-rich and 0.42 − (−1.49) = 1.91 eV when Br-poor. The first start shown for this charge has a formation energy lower by 0.088 eV, and that one counts.

##### Its transition levels

Only charge −1 counts as a state of its own, so no level is found.

### Self-trapping

A carrier can trap itself in the perfect crystal, if the ions' relaxation pays for its confinement. To test that, it's added to the perfect supercell and started on one ion of the kind that makes up its band's edge, which needn't be the best site.

#### An added hole

VASP printed this energy after each step of the relaxation, in eV, and then these last iterations.

```
   1 F= -.13546464E+04 E0= -.13546378E+04  d E =-.170563E-01  mag=    55.0000
   1 F= -.13546186E+04 E0= -.13546094E+04  d E =-.135462E+04  mag=    55.0000
   2 F= -.13546679E+04 E0= -.13546589E+04  d E =-.135467E+04  mag=    55.0000
   3 F= -.13538612E+04 E0= -.13538528E+04  d E =-.135386E+04  mag=    55.0000
   4 F= -.13502959E+04 E0= -.13502882E+04  d E =-.135030E+04  mag=    55.0000
   5 F= -.13480442E+04 E0= -.13480358E+04  d E =-.134804E+04  mag=    55.0000
   1 F= -.13510046E+04 E0= -.13509981E+04  d E =-.131004E-01  mag=    55.0000
   1 F= -.13507647E+04 E0= -.13507568E+04  d E =-.157017E-01  mag=    55.0000
   1 F= -.13535560E+04 E0= -.13535480E+04  d E =-.159813E-01  mag=    55.0000
   1 F= -.13544733E+04 E0= -.13544647E+04  d E =-.173346E-01  mag=    55.0000
   1 F= -.13546607E+04 E0= -.13546517E+04  d E =-.180843E-01  mag=    55.0000
   1 F= -.13546797E+04 E0= -.13546706E+04  d E =-.180715E-01  mag=    55.0000

       N       E                     dE             d eps       ncg     rms          rms(c)
DAV:   1    -0.135469779961E+04   -0.13547E+04   -0.19287E-01  2070   0.877E-01    0.743E+00
DAV:   2    -0.135468176063E+04    0.16039E-01   -0.22349E-01  1215   0.109E+00    0.303E+00
DAV:   3    -0.135468057956E+04    0.11811E-02   -0.21157E-02  1185   0.737E-01    0.197E+00
DAV:   4    -0.135467966744E+04    0.91212E-03   -0.63360E-03  1065   0.449E-01
   1 F= -.13546797E+04 E0= -.13546706E+04  d E =-.180715E-01  mag=    55.0000

  free  energy   TOTEN  =     -1354.67966744 eV
  energy  without entropy=    -1354.66159596  energy(sigma->0) =    -1354.67063170
```

It started from the perfect crystal's positions, with the bonds round one or two ions bent to hold the extra charge, slightly shaken. In 12 steps F fell by 0.03 eV, E0 ended at −1354.6706 eV, and the largest force ended at 0.911 eV/Å. The relaxation hadn't ended, with about 0.12 eV still to gain, so the energy is an upper bound. The cell's moment is 55.00 μB, against 56.00 without the defect. The last 5 of those steps, a run of their own, took 390 min of wall time on 60 CPU cores.

Its atoms are Zn 1 to 8, Br 9 to 56, Ba 57 to 64 and Eu 65 to 72. None ended more than 0.19 Å from its place in the perfect crystal.

VASP's levels round the last filled one were these, in eV.

```
 spin component 1
 k-point     1 :       0.2300    0.2700    0.2920
  band No.  band energies     occupation
    346       0.5916      0.99167
    347       0.5948      0.98492
    348       0.5968      0.97862
    349       0.6045      0.93035
    350       0.6154      0.76012
    351       0.6178      0.70398
    352       0.6199      0.65231
    353       3.9590      0.00000
    354       4.1138      0.00000
    355       4.1325      0.00000
    356       4.4182      0.00000
    357       4.4907      0.00000
 spin component 2
 k-point     1 :       0.2300    0.2700    0.2920
  band No.  band energies     occupation
    291      -0.7799      1.00000
    292      -0.7642      1.00000
    293      -0.7401      1.00000
    294      -0.7058      1.00000
    295      -0.6690      1.00000
    296      -0.6415      1.00000
    297       4.0867      0.00000
    298       4.2533      0.00000
    299       4.2634      0.00000
    300       4.5671      0.00000
    301       4.5884      0.00000
    302       4.6909      0.00000
```

The mean potential at the atoms differs from the perfect cell's so that +0.089 eV is added to each, and the perfect cell's highest filled level, 0.772 eV, is taken away. The shares are from VASP's projections on the atoms.

| Spin | Band | Level (eV) | Filling | Atoms spanned | Largest shares |
|---|---|---|---|---|---|
| up | 351 | −0.06 | 0.70 | 4.4 | Eu66 32%, Eu69 29%, Eu67 16% |
| up | 352 | −0.06 | 0.65 | 4 | Eu65 39%, Eu72 26%, Eu68 13% |
| down | 296 | −1.32 | 1.00 | 13 | Br39 20%, Br30 9%, Br54 7% |
| down | 297 | 3.40 | 0.00 | 22.7 | Zn2 10%, Zn4 9%, Zn8 9% |

The orbital that holds the hole, or part of it, spans 4 atoms and lies near the valence band's edge, so the hole has gone to the band. It didn't trap itself from this one start, though another start might find a trapped state.

#### An added electron

VASP printed this energy after each step of the relaxation, in eV, and then these last iterations.

```
   1 F= -.13499716E+04 E0= -.13499716E+04  d E =-.112330E-07  mag=    57.0000
   1 F= -.13500444E+04 E0= -.13500444E+04  d E =-.135004E+04  mag=    57.0000
   2 F= -.13501062E+04 E0= -.13501062E+04  d E =-.135011E+04  mag=    57.0000
   3 F= -.13501249E+04 E0= -.13501249E+04  d E =-.135012E+04  mag=    57.0000
   4 F= -.13501436E+04 E0= -.13501436E+04  d E =-.135014E+04  mag=    57.0000
   5 F= -.13501346E+04 E0= -.13501346E+04  d E =-.135013E+04  mag=    57.0000
   6 F= -.13501551E+04 E0= -.13501551E+04  d E =-.135016E+04  mag=    57.0000
   7 F= -.13501476E+04 E0= -.13501476E+04  d E =-.135015E+04  mag=    57.0000
   8 F= -.13501620E+04 E0= -.13501620E+04  d E =-.135016E+04  mag=    57.0000
   9 F= -.13501635E+04 E0= -.13501635E+04  d E =-.135016E+04  mag=    57.0000
  10 F= -.13501689E+04 E0= -.13501689E+04  d E =-.135017E+04  mag=    57.0000
  11 F= -.13501591E+04 E0= -.13501591E+04  d E =-.135016E+04  mag=    57.0000
  12 F= -.13501792E+04 E0= -.13501792E+04  d E =-.135018E+04  mag=    57.0000
  13 F= -.13501801E+04 E0= -.13501801E+04  d E =-.135018E+04  mag=    57.0000
  14 F= -.13502293E+04 E0= -.13502293E+04  d E =-.135023E+04  mag=    57.0000
  15 F= -.13502507E+04 E0= -.13502507E+04  d E =-.135025E+04  mag=    57.0000
  16 F= -.13503367E+04 E0= -.13503367E+04  d E =-.135034E+04  mag=    57.0000
  17 F= -.13503585E+04 E0= -.13503585E+04  d E =-.135036E+04  mag=    57.0000
  18 F= -.13503847E+04 E0= -.13503847E+04  d E =-.135038E+04  mag=    57.0000
  19 F= -.13503927E+04 E0= -.13503927E+04  d E =-.135039E+04  mag=    57.0000
  20 F= -.13504049E+04 E0= -.13504049E+04  d E =-.135040E+04  mag=    57.0000
  21 F= -.13504148E+04 E0= -.13504148E+04  d E =-.135041E+04  mag=    57.0000
  22 F= -.13504153E+04 E0= -.13504153E+04  d E =-.135042E+04  mag=    57.0000
  23 F= -.13504132E+04 E0= -.13504132E+04  d E =-.135041E+04  mag=    57.0000
  24 F= -.13504188E+04 E0= -.13504188E+04  d E =-.135042E+04  mag=    57.0000
  25 F= -.13504199E+04 E0= -.13504199E+04  d E =-.135042E+04  mag=    57.0000
  26 F= -.13504250E+04 E0= -.13504250E+04  d E =-.135043E+04  mag=    57.0000
  27 F= -.13504248E+04 E0= -.13504248E+04  d E =-.135042E+04  mag=    57.0000
  28 F= -.13504289E+04 E0= -.13504289E+04  d E =-.135043E+04  mag=    57.0000
  29 F= -.13504261E+04 E0= -.13504261E+04  d E =-.135043E+04  mag=    57.0000
  30 F= -.13504227E+04 E0= -.13504227E+04  d E =-.135042E+04  mag=    57.0000
  31 F= -.13504323E+04 E0= -.13504323E+04  d E =-.135043E+04  mag=    57.0000
  32 F= -.13504351E+04 E0= -.13504351E+04  d E =-.135044E+04  mag=    57.0000
  33 F= -.13504368E+04 E0= -.13504368E+04  d E =-.135044E+04  mag=    57.0000
  34 F= -.13504371E+04 E0= -.13504371E+04  d E =-.135044E+04  mag=    57.0000
  35 F= -.13504363E+04 E0= -.13504363E+04  d E =-.135044E+04  mag=    57.0000
  36 F= -.13504364E+04 E0= -.13504364E+04  d E =-.135044E+04  mag=    57.0000
  37 F= -.13504376E+04 E0= -.13504376E+04  d E =-.135044E+04  mag=    57.0000
  38 F= -.13504386E+04 E0= -.13504386E+04  d E =-.135044E+04  mag=    57.0000
  39 F= -.13504399E+04 E0= -.13504399E+04  d E =-.135044E+04  mag=    57.0000
   1 F= -.13504400E+04 E0= -.13504400E+04  d E =-.480861E-52  mag=    57.0000

       N       E                     dE             d eps       ncg     rms          rms(c)
DAV:   1    -0.135044003211E+04   -0.13504E+04   -0.10442E-04  1110   0.120E-01    0.316E-02
DAV:   2    -0.135044004062E+04   -0.85172E-05   -0.90421E-05  1035   0.787E-02    0.384E-02
DAV:   3    -0.135044004534E+04   -0.47111E-05   -0.51803E-05   885   0.427E-02    0.323E-02
DAV:   4    -0.135044004836E+04   -0.30268E-05   -0.34075E-05   885   0.573E-02
   1 F= -.13504400E+04 E0= -.13504400E+04  d E =-.480861E-52  mag=    57.0000

  free  energy   TOTEN  =     -1350.44004836 eV
  energy  without entropy=    -1350.44004836  energy(sigma->0) =    -1350.44004836
```

It started from the perfect crystal's positions, with the bonds round one or two ions bent to hold the extra charge, slightly shaken. In 41 steps F fell by 0.47 eV, E0 ended at −1350.4400 eV, and the largest force ended at 0.056 eV/Å. The cell's moment is 57.00 μB, against 56.00 without the defect. The relaxation and the second sampling of k took 79 min of wall time on 60 CPU cores.

Its atoms are Zn 1 to 8, Br 9 to 56, Ba 57 to 64 and Eu 65 to 72. These are the relaxed atoms nearest to the carrier, which is placed at the centre of the change in the moments, and any others that moved far, with the moments that VASP found in their spheres.

| Atom | From the carrier (Å) | Offset x, y, z (Å) | Moved (Å) | Moment (μB) |
|---|---|---|---|---|
| Zn2 | 0.05 | 0.00 −0.01 −0.05 | 0.44 | 0.33 |
| Br46 | 2.61 | −0.63 0.23 2.52 | 0.46 | 0.07 |
| Br19 | 2.68 | −1.33 −2.19 −0.78 | 0.10 | 0.02 |
| Br17 | 2.72 | −1.83 1.47 −1.36 | 0.14 | 0.01 |
| Br38 | 2.77 | 1.91 0.90 −1.79 | 0.67 | 0.04 |
| Br20 | 4.07 | 3.49 −0.95 1.85 | 0.06 | 0.01 |
| Eu67 | 4.22 | 0.25 3.32 −2.59 | 0.09 | 6.66 |
| Br37 | 4.26 | 0.74 3.69 1.98 | 0.07 | 0.00 |
| Zn1 | 4.36 | 2.76 −3.14 1.23 | 0.10 | 0.00 |
| Br49 | 4.37 | 0.62 −3.88 1.93 | 0.03 | 0.00 |
| Eu66 | 4.38 | −3.47 −0.90 −2.53 | 0.12 | 6.66 |
| Br33 | 4.47 | 2.76 −3.31 −1.20 | 0.03 | −0.02 |
| Br42 | 4.58 | −3.05 2.81 1.96 | 0.06 | 0.00 |
| Ba57 | 4.59 | 2.05 1.27 3.90 | 0.10 | 0.00 |
| Br52 | 5.61 | 0.60 2.02 −5.20 | 0.43 | −0.01 |

VASP's levels round the last filled one were these, in eV.

```
 spin component 1
 k-point     1 :       0.2300    0.2700    0.2920
  band No.  band energies     occupation
    348       0.8963      1.00000
    349       0.9061      1.00000
    350       0.9105      1.00000
    351       0.9191      1.00000
    352       0.9466      1.00000
    353       2.7471      1.00000
    354       3.9941      0.00000
    355       4.1271      0.00000
    356       4.3473      0.00000
    357       4.4376      0.00000
    358       4.5049      0.00000
    359       4.5697      0.00000
 spin component 2
 k-point     1 :       0.2300    0.2700    0.2920
  band No.  band energies     occupation
    291      -0.7747      1.00000
    292      -0.7143      1.00000
    293      -0.6819      1.00000
    294      -0.6584      1.00000
    295      -0.6138      1.00000
    296      -0.5464      1.00000
    297       3.6984      0.00000
    298       4.1109      0.00000
    299       4.2344      0.00000
    300       4.4497      0.00000
    301       4.5147      0.00000
    302       4.5980      0.00000
```

The mean potential at the atoms differs from the perfect cell's so that −0.020 eV is added to each, and the perfect cell's highest filled level, 0.772 eV, is taken away. The shares are from VASP's projections on the atoms.

| Spin | Band | Level (eV) | Filling | Atoms spanned | Largest shares |
|---|---|---|---|---|---|
| up | 348 | 0.10 | 1.00 | 2.1 | Eu70 50%, Eu67 47% |
| up | 349 | 0.11 | 1.00 | 1.4 | Eu67 84%, Eu70 13% |
| up | 350 | 0.12 | 1.00 | 2.2 | Eu70 51%, Eu67 44% |
| up | 351 | 0.13 | 1.00 | 1.4 | Eu67 82%, Eu70 16% |
| up | 352 | 0.16 | 1.00 | 1.7 | Eu67 74%, Eu70 22% |
| up | 353 | 1.96 | 1.00 | 3.3 | Zn2 50%, Br46 14%, Br38 13% |
| up | 354 | 3.20 | 0.00 | 17.6 | Zn8 14%, Zn6 14%, Zn4 6% |
| down | 296 | −1.34 | 1.00 | 5.9 | Br38 28%, Br17 27%, Br42 9% |
| down | 297 | 2.91 | 0.00 | 3.5 | Zn2 50%, Br46 11%, Br38 9% |

VASP's potentials at the atoms were these, in eV.

```
       1 -43.6330       2 -42.3225       3 -43.5948       4 -43.7777       5 -43.6329
       6 -43.8114       7 -43.5690       8 -43.8043       9 -69.3011      10 -69.2629
      11 -68.9735      12 -68.9159      13 -69.1662      14 -69.3572      15 -68.5944
      16 -68.6905      17 -68.6090      18 -69.0766      19 -68.8154      20 -69.3056
      21 -69.3710      22 -69.2740      23 -68.9657      24 -68.9886      25 -69.1086
      26 -69.3925      27 -68.6521      28 -68.6270      29 -69.2969      30 -69.0201
      31 -69.4294      32 -69.3042      33 -69.3605      34 -69.2456      35 -68.9886
      36 -68.9526      37 -69.0960      38 -68.5425      39 -68.6235      40 -68.6348
      41 -69.2893      42 -69.0363      43 -69.4958      44 -69.3064      45 -69.2417
      46 -68.4930      47 -68.9190      48 -68.9003      49 -69.1210      50 -69.3382
      51 -68.6073      52 -68.5304      53 -69.3097      54 -68.9920      55 -69.4887
      56 -69.1607      57 -43.5866      58 -43.7445      59 -43.6831      60 -43.7257
      61 -43.6420      62 -43.6941      63 -43.6906      64 -43.4911      65 -45.4088
      66 -45.3253      67 -45.2339      68 -45.4745      69 -45.5244      70 -45.2580
      71 -45.4632      72 -45.4498
```

The point-charge model gives +0.214 eV for the images. Beyond 6.38 Å the 39 far atoms' potentials differ from the model's by −0.002 V, with a scatter of 0.023 V. So E_corr = 0.214 − (−1)(−0.002) = +0.212 eV.

E_defect − E_perfect = −1350.4400 − (−1354.0757) = 3.636 eV.

With the second sampling of k the same atoms gave this.

```
   1 F= -.13504553E+04 E0= -.13504553E+04  d E =-.707854E-37  mag=    56.9995
```

There the difference is −1350.4553 − (−1354.0778) = 3.623 eV. The error bar is √(0.013² + 0.023² + 0.004²), which is rounded to 0.03 eV.

Against a free electron at the band's edge its energy is 3.636 + 0.212 + (−1)(3.692) = +0.16 ± 0.03 eV. A negative value means that it traps itself.

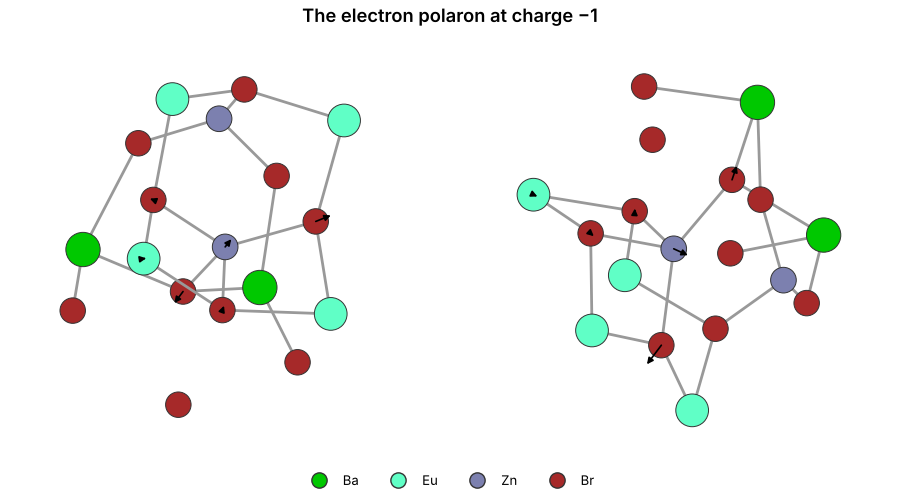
The relaxed atoms within 5.0 Å of the electron polaron at charge −1, in two views. An arrow starts at an atom's new place and shows the move that brought it there, at true scale, where that is over 0.1 Å.

### All the formation energies

| Defect | Charge | Br-rich (eV) | Br-poor (eV) | Error bar (eV) |
|---|---|---|---|---|
| Ba vacancy | −2 | 1.11 | 3.71 | 0.08 |
| Ba interstitial | 0 | 5.50 | 2.90 | 0.02 |
| Ba-on-Eu antisite | 0 | 0.20 | 0.19 | 0.02 |
| Ba-on-Eu antisite | −1 | 3.30 | 3.30 | 0.04 |
| Ba-on-Zn antisite | 0 | 1.26 | 1.26 | 0.01 |
| Ba-on-Zn antisite | −1 | 4.12 | 4.12 | 0.27 |
| Eu vacancy | −2 | 0.82 | 3.42 | 0.08 |
| Eu interstitial | +2 | 2.99 | 0.38 | 0.18 |
| Eu interstitial | +1 | 4.34 | 1.74 | 0.07 |
| Eu interstitial | 0 | 5.78 | 3.18 | 0.01 |
| Eu interstitial | −1 | 8.43 | 5.82 | 0.08 |
| Eu-on-Ba antisite | 0 | 0.01 | 0.01 | 0.01 |
| Eu-on-Ba antisite | −1 | 3.00 | 3.00 | 0.25 |
| Eu-on-Zn antisite | 0 | 0.94 | 0.94 | 0.01 |
| Eu-on-Zn antisite | −1 | 4.01 | 4.01 | 0.33 |
| Zn vacancy | −2 | 1.18 | 3.78 | 0.09 |
| Zn interstitial | +2 | 2.88 | 0.28 | 0.08 |
| Zn interstitial | 0 | 4.34 | 1.74 | 0.03 |
| Zn interstitial | −1 | 6.71 | 4.11 | 0.05 |
| Zn-on-Ba antisite | 0 | 1.06 | 1.06 | 0.01 |
| Zn-on-Ba antisite | −1 | 2.91 | 2.91 | 0.03 |
| Zn-on-Eu antisite | 0 | 0.64 | 0.64 | 0.01 |
| Zn-on-Eu antisite | −1 | 2.71 | 2.71 | 0.04 |
| Br vacancy | +1 | 1.82 | 0.52 | 0.03 |
| Br vacancy | −1 | 4.51 | 3.21 | 0.05 |
| Br interstitial | −1 | 0.52 | 1.82 | 0.05 |

These are for a Fermi level at the valence band's top, and each grows by its charge times the Fermi level.

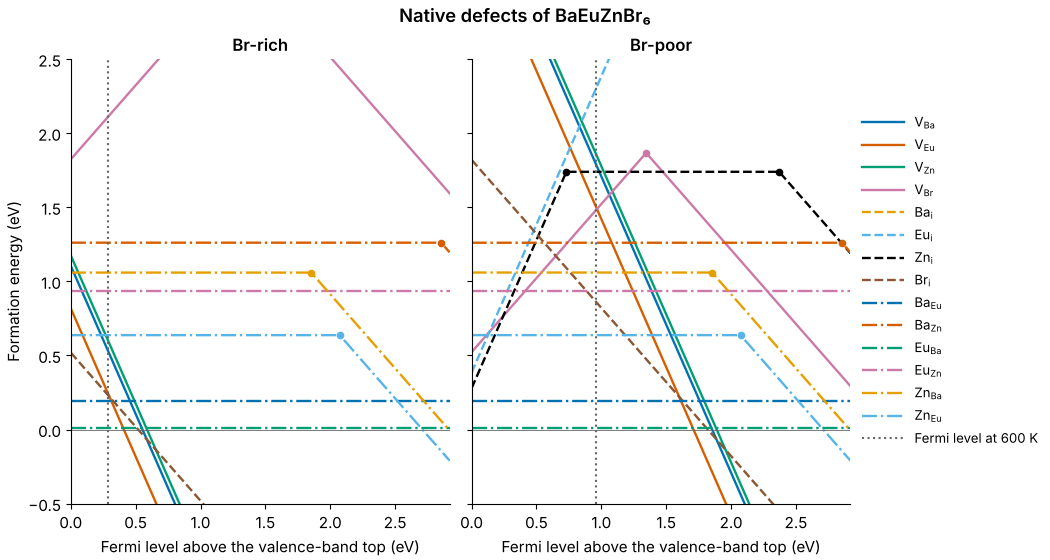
Each defect's formation energy against the Fermi level, in the lowest of the charge states that gave an energy, under Br-rich and Br-poor conditions. A line's slope is the charge, and a dot is a transition level. Vacancies (V) are solid, interstitials (i) dashed and antisites dash-dotted. The dotted line is the Fermi level at which the undoped crystal is neutral at 600 K. Lines above 2.5 eV or below −0.5 eV are cut off.

| Defect | Transition levels (eV above the valence band's top) |
|---|---|
| Ba vacancy | only −2 is known (no energy for charge −1) |
| Ba interstitial | only 0 is known (no energy for charge +2 and +1) |
| Ba-on-Eu antisite | 0 throughout, of the charges tried (no energy for charge +1) |
| Ba-on-Zn antisite | (0/−1) at 2.85 ± 0.26 (at −1 the electron is on a host Zn 7.4 Å away) (no energy for charge +1) |
| Eu vacancy | only −2 is known (no energy for charge −1) |
| Eu interstitial | (+2/+1) at 1.35 ± 0.19; (+1/0) at 1.44 ± 0.07; (0/−1) at 2.65 ± 0.08 (at +1 the electron is on a host Zn 3.9 Å away) (at −1 an electron is on a host Zn 4.0 Å away) |
| Eu-on-Ba antisite | 0 throughout, of the charges tried |
| Eu-on-Zn antisite | 0 throughout, of the charges tried (no energy for charge +1) |
| Zn vacancy | only −2 is known (no energy for charge −1 and 0) |
| Zn interstitial | (+2/0) at 0.73 ± 0.04; (0/−1) at 2.37 ± 0.05 (no energy for charge +1) |
| Zn-on-Ba antisite | (0/−1) at 1.85 ± 0.03 (no energy for charge +1) |
| Zn-on-Eu antisite | (0/−1) at 2.07 ± 0.04 (no energy for charge +1) |
| Br vacancy | (+1/−1) at 1.35 ± 0.03 (no energy for charge 0) |
| Br interstitial | −1 throughout, of the charges tried |

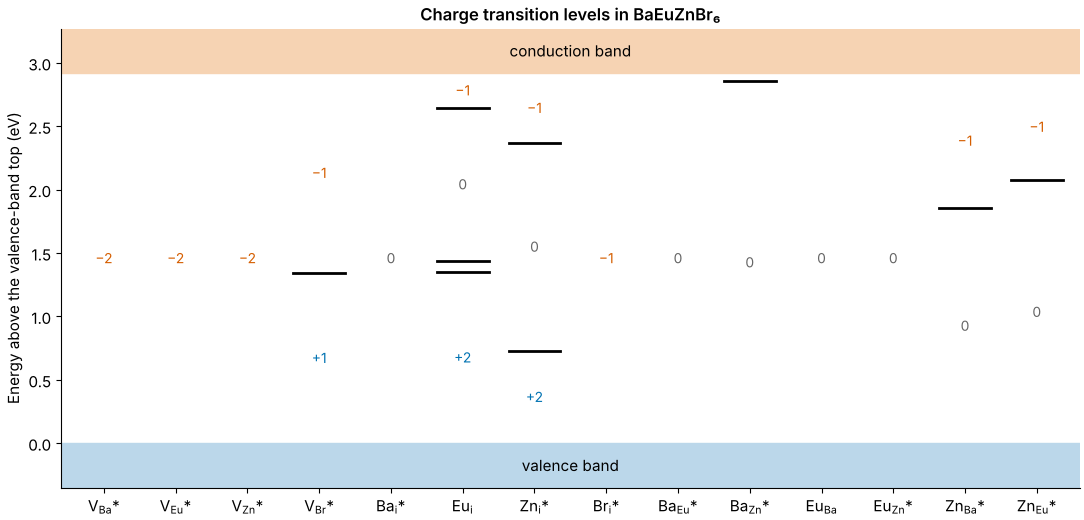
Each defect's transition levels in the gap, as black bars, with the charge that it takes for a Fermi level between them. Only some charges were tried, so a level can be missing, most of all for a dear defect. A defect without a bar keeps one of those charges across the gap, and a range too narrow for a label has none. A star marks one for which some charge gave no energy, so that its levels may be incomplete or misplaced.

### Disorder that keeps the composition

A set of defects that changes neither the composition nor the charge has an energy that depends on no chemical potential or band edge. Its members are far apart, and take the cheapest of their calculated charges that cancel, one for each kind. Where a charge gave no energy, that can force unlikely ones, and the sum is only an upper bound. In its error bar their changes with k add with their signs.

| Set | Defects | Their E_f against the pure elements (eV) | Sum (eV) | For each defect (eV) |
|---|---|---|---|---|
| Ba–Eu exchange | Ba-on-Eu antisite at 0, Eu-on-Ba antisite at 0 | (−0.22) + (0.43) | 0.20 ± 0.02 | 0.10 |
| Eu–Zn exchange | Eu-on-Zn antisite at 0, Zn-on-Eu antisite at 0 | (−3.20) + (4.78) | 1.57 ± 0.02 | 0.79 |
| Ba–Zn exchange | Ba-on-Zn antisite at 0, Zn-on-Ba antisite at 0 | (−3.30) + (5.62) | 2.32 ± 0.02 | 1.16 |
| Br Frenkel pair | Br vacancy at +1, Br interstitial at −1 | (2.01) + (0.33) | 2.34 ± 0.06 | 1.17 |
| Schottky set | Ba vacancy at −2, 6 × Br vacancy at +1, Eu vacancy at −2, Zn vacancy at −2 | (8.24) + 6 × (2.01) + (7.54) + (3.76), with 9 atoms returned to the crystal at −1.954 each | 14.04 ± 0.23 | 1.56 |
| Eu Frenkel pair | Eu vacancy at −2, Eu interstitial at +2 | (7.54) + (−3.73) | 3.81 ± 0.20 | 1.90 |
| Zn Frenkel pair | Zn vacancy at −2, Zn interstitial at +2 | (3.76) + (0.30) | 4.06 ± 0.12 | 2.03 |

### A larger supercell

The error bars leave out the supercell's size, so the leading defects were relaxed again in 126 atoms, a cell with edges of 16.80, 16.89 and 17.44 Å. Only the directions in which it grew are tested. Each started from the smaller cell's displacements, with the k-point (0.188, 0.228, 0.250).

The perfect supercell's runs took 86 min of wall time on 60 CPU cores. VASP's last iterations for it, and its energy in eV, were these.

```
       N       E                     dE             d eps       ncg     rms          rms(c)
DAV:   1    -0.236966959400E+04   -0.23697E+04   -0.26783E-03  3090   0.367E-01    0.113E-01
DAV:   2    -0.236966968298E+04   -0.88977E-04   -0.14731E-03  2460   0.973E-02    0.875E-02
DAV:   3    -0.236966964996E+04    0.33021E-04   -0.14413E-04  1485   0.981E-02    0.493E-02
DAV:   4    -0.236966960817E+04    0.41787E-04   -0.83296E-05  1485   0.633E-02
   1 F= -.23696696E+04 E0= -.23696696E+04  d E =-.973273E-62  mag=    98.0000

  free  energy   TOTEN  =     -2369.66960817 eV
  energy  without entropy=    -2369.66960817  energy(sigma->0) =    -2369.66960817
```

It printed this electrostatic potential at each atom, as an electron's energy in eV. Its atoms are Zn 1 to 14, Br 15 to 98, Ba 99 to 112 and Eu 113 to 126.

```
       1 -43.5529       2 -43.7181       3 -43.5468       4 -43.7165       5 -43.5504
       6 -43.7137       7 -43.5556       8 -43.7166       9 -43.5536      10 -43.7213
      11 -43.5587      12 -43.7186      13 -43.5549      14 -43.7092      15 -69.3076
      16 -69.1631      17 -68.9047      18 -68.9171      19 -69.0552      20 -69.2729
      21 -68.5748      22 -68.5883      23 -69.2643      24 -68.9885      25 -69.4085
      26 -69.2047      27 -69.2809      28 -69.1689      29 -68.9084      30 -68.9038
      31 -69.0604      32 -69.2802      33 -68.5693      34 -68.5804      35 -69.2608
      36 -68.9869      37 -69.3737      38 -69.1835      39 -69.3022      40 -69.1833
      41 -68.9166      42 -68.9274      43 -69.0832      44 -69.3004      45 -68.5919
      46 -68.5776      47 -69.2557      48 -68.9790      49 -69.4070      50 -69.2097
      51 -69.2921      52 -69.1868      53 -68.9259      54 -68.9403      55 -69.0745
      56 -69.2961      57 -68.5784      58 -68.6062      59 -69.2539      60 -69.0003
      61 -69.4012      62 -69.2134      63 -69.2854      64 -69.1880      65 -68.9127
      66 -68.9237      67 -69.0721      68 -69.2882      69 -68.5826      70 -68.5846
      71 -69.2584      72 -68.9986      73 -69.3976      74 -69.2083      75 -69.3158
      76 -69.1733      77 -68.9360      78 -68.9278      79 -69.0702      80 -69.2925
      81 -68.5822      82 -68.5872      83 -69.2623      84 -68.9947      85 -69.4023
      86 -69.2038      87 -69.2996      88 -69.1777      89 -68.9062      90 -68.9287
      91 -69.0731      92 -69.2748      93 -68.5690      94 -68.5983      95 -69.2324
      96 -68.9843      97 -69.4028      98 -69.2218      99 -43.5910     100 -43.6203
     101 -43.5888     102 -43.6161     103 -43.5915     104 -43.6286     105 -43.6093
     106 -43.6335     107 -43.5963     108 -43.6228     109 -43.5980     110 -43.6361
     111 -43.5982     112 -43.6316     113 -45.4306     114 -45.4202     115 -45.4259
     116 -45.4102     117 -45.4288     118 -45.4254     119 -45.4353     120 -45.4255
     121 -45.4276     122 -45.4230     123 -45.4465     124 -45.4305     125 -45.4335
     126 -45.4083
```

#### The Ba-on-Eu antisite at 0

VASP's energies, step by step, were these.

```
   1 F= -.23575126E+04 E0= -.23575126E+04  d E =-.745630E-41  mag=    91.0000
   1 F= -.23575285E+04 E0= -.23575285E+04  d E =-.235753E+04  mag=    91.0000
   2 F= -.23575451E+04 E0= -.23575451E+04  d E =-.235755E+04  mag=    91.0000
   3 F= -.23575363E+04 E0= -.23575363E+04  d E =-.235754E+04  mag=    91.0000
   4 F= -.23575523E+04 E0= -.23575523E+04  d E =-.235755E+04  mag=    91.0000
   5 F= -.23575496E+04 E0= -.23575496E+04  d E =-.235755E+04  mag=    91.0000
   6 F= -.23575552E+04 E0= -.23575552E+04  d E =-.235756E+04  mag=    91.0000
   7 F= -.23575510E+04 E0= -.23575510E+04  d E =-.235755E+04  mag=    91.0000
   8 F= -.23575473E+04 E0= -.23575473E+04  d E =-.235755E+04  mag=    91.0000
   9 F= -.23575439E+04 E0= -.23575439E+04  d E =-.235754E+04  mag=    91.0000
  10 F= -.23575506E+04 E0= -.23575506E+04  d E =-.235755E+04  mag=    91.0000
  11 F= -.23575479E+04 E0= -.23575479E+04  d E =-.235755E+04  mag=    91.0000
  12 F= -.23575513E+04 E0= -.23575513E+04  d E =-.235755E+04  mag=    91.0000
   1 F= -.23575518E+04 E0= -.23575518E+04  d E =-.121991E-14  mag=    91.0000

  free  energy   TOTEN  =     -2357.55184306 eV
  energy  without entropy=    -2357.55184306  energy(sigma->0) =    -2357.55184306
```

The difference from the perfect cell is −2357.5518 − (−2369.6696) = 12.118 eV. So the formation energy changes by (12.118) − (12.123) = −0.01 eV. The relaxation took 75 min of wall time on 60 CPU cores.

#### The Eu-on-Ba antisite at 0

VASP's energies, step by step, were these.

```
   1 F= -.23815440E+04 E0= -.23815440E+04  d E =-.217112E-17  mag=   105.0000
   1 F= -.23815583E+04 E0= -.23815583E+04  d E =-.238156E+04  mag=   105.0000
   2 F= -.23815898E+04 E0= -.23815898E+04  d E =-.238159E+04  mag=   105.0000
   3 F= -.23815897E+04 E0= -.23815897E+04  d E =-.238159E+04  mag=   105.0000
   4 F= -.23815931E+04 E0= -.23815931E+04  d E =-.238159E+04  mag=   105.0000
   5 F= -.23815848E+04 E0= -.23815848E+04  d E =-.238158E+04  mag=   105.0000
   6 F= -.23815852E+04 E0= -.23815852E+04  d E =-.238159E+04  mag=   105.0000
   7 F= -.23815677E+04 E0= -.23815677E+04  d E =-.238157E+04  mag=   105.0000
   8 F= -.23815898E+04 E0= -.23815898E+04  d E =-.238159E+04  mag=   105.0000
   9 F= -.23815498E+04 E0= -.23815498E+04  d E =-.238155E+04  mag=   105.0000
  10 F= -.23815956E+04 E0= -.23815956E+04  d E =-.238160E+04  mag=   105.0000
  11 F= -.23815866E+04 E0= -.23815866E+04  d E =-.238159E+04  mag=   105.0000
  12 F= -.23815948E+04 E0= -.23815948E+04  d E =-.238159E+04  mag=   105.0000
   1 F= -.23815951E+04 E0= -.23815951E+04  d E =-.256688E-26  mag=   105.0000

  free  energy   TOTEN  =     -2381.59506151 eV
  energy  without entropy=    -2381.59506151  energy(sigma->0) =    -2381.59506151
```

The difference from the perfect cell is −2381.5951 − (−2369.6696) = −11.925 eV. So the formation energy changes by (−11.925) − (−11.919) = −0.01 eV. The relaxation took 69 min of wall time on 60 CPU cores.

The tables and diagrams keep the smaller cell's energies, so that all the defects are treated alike.

### Equilibrium

A charge state's concentration is its sites per cm³ times exp(−E_f/kT), held below the number of sites, which a defect's charges share, and the Fermi level is where all charges cancel. Different defects don't compete for a site. Only the chosen site and its equivalents are counted. The entropy of vibrations and of spins is left out, as are clusters of defects. Free carriers follow Boltzmann's statistics in one parabolic valley, whose mass comes from the curvatures along x, y and z at the band's very edge. Those are taken from the calculation that relaxed the crystal with no Hubbard term. In a band this undercounts the states, and so the carriers, if there are several valleys, other bands near the edge, or a heavy direction between the axes. For holes the inverse masses along x, y and z are 0.010, 0.021 and 0.000, of which any under 0.02 in size counts as that, so the mass is (1² × 50.00 × 47.62 × 50.00)^(1/3) = 49.19, where the first factor is the edge's degeneracy. For electrons the inverse masses along x, y and z are 2.205, 2.089 and 2.268, so the mass is (1² × 0.45 × 0.48 × 0.44)^(1/3) = 0.46, where the first factor is the edge's degeneracy. With a net moment each edge is taken to have one spin, so a band offers (2πmkT/h²)^(3/2) states, which at 600 K is 1.2×10²² cm⁻³ for holes and 1.1×10¹⁹ cm⁻³ for electrons. The temperatures are chosen to show the trend, and aren't a recipe for growth. In molecular dynamics with a machine-learned potential this polymorph melts at or below 970 K, and it may decompose sooner, so any figure for that temperature or above is for a crystal that wouldn't exist.

#### Br-rich

|  | 450 K | 600 K | 750 K | 900 K | E_f at 600 K (eV) |
|---|---|---|---|---|---|
| Fermi level (eV) | 0.28 | 0.29 | 0.30 | 0.31 |  |
| Eu-on-Ba antisite at 0 (cm⁻³) | 7.5×10²⁰ | 7.7×10²⁰ | 7.9×10²⁰ | 8.0×10²⁰ | 0.01 |
| Ba-on-Eu antisite at 0 (cm⁻³) | 1.1×10¹⁹ | 3.8×10¹⁹ | 7.9×10¹⁹ | 1.3×10²⁰ | 0.20 |
| Br interstitial at −1 (cm⁻³) | 3.1×10¹⁸ | 1.9×10¹⁹ | 5.5×10¹⁹ | 1.1×10²⁰ | 0.23 |
| Eu vacancy at −2 (cm⁻³) | 1.7×10¹⁸ | 1.5×10¹⁹ | 5.5×10¹⁹ | 1.3×10²⁰ | 0.25 |
| Ba vacancy at −2 (cm⁻³) | 1.0×10¹⁵ | 5.7×10¹⁶ | 6.7×10¹⁷ | 3.6×10¹⁸ | 0.53 |
| Zn vacancy at −2 (cm⁻³) | 1.7×10¹⁴ | 1.5×10¹⁶ | 2.3×10¹⁷ | 1.5×10¹⁸ | 0.60 |
| Zn-on-Eu antisite at 0 (cm⁻³) | 1.2×10¹⁴ | 7.5×10¹⁵ | 8.9×10¹⁶ | 4.6×10¹⁷ | 0.64 |
| Eu-on-Zn antisite at 0 (cm⁻³) | 5.3×10¹⁰ | 2.3×10¹³ | 8.5×10¹⁴ | 9.5×10¹⁵ | 0.94 |
| Zn-on-Ba antisite at 0 (cm⁻³) | 2.3×10⁹ | 2.1×10¹² | 1.3×10¹⁴ | 2.0×10¹⁵ | 1.06 |
| Ba-on-Zn antisite at 0 (cm⁻³) | 1.3×10⁷ | 4.3×10¹⁰ | 5.7×10¹² | 1.5×10¹⁴ | 1.26 |
| Br vacancy at +1 (cm⁻³) | under 1 | 3.2×10³ | 9.2×10⁶ | 1.8×10⁹ | 2.11 |
| Zn-on-Eu antisite at −1 (cm⁻³) | under 1 | 7.5×10⁰ | 1.1×10⁵ | 6.5×10⁷ | 2.42 |
| Zn-on-Ba antisite at −1 (cm⁻³) | under 1 | under 1 | 4.6×10³ | 4.7×10⁶ | 2.63 |
| Free holes (cm⁻³) | 6.6×10¹⁸ | 4.8×10¹⁹ | 1.7×10²⁰ | 3.9×10²⁰ |  |
| Free electrons (cm⁻³) | under 1 | under 1 | 3.8×10¹ | 5.1×10⁴ |  |
| Fermi level after cooling to 300 K (eV) | 0.17 | 0.12 | 0.08 | 0.06 |  |
| Free holes after cooling (cm⁻³) | 6.6×10¹⁸ | 4.8×10¹⁹ | 1.7×10²⁰ | 3.9×10²⁰ |  |
| Free electrons after cooling (cm⁻³) | under 1 | under 1 | under 1 | under 1 |  |

The neutrality was solved again 300 times, with each formation energy drawn independently from its error bar. The middle 68% of those put the Fermi level at 600 K at 0.26 to 0.30 eV and the Eu-on-Ba antisite at 0 at 7.0×10²⁰ to 8.5×10²⁰ cm⁻³, and after cooling gave 3.5×10¹⁹ to 7.7×10¹⁹ free holes and under 1 free electrons per cm³.

When Br-rich, the Eu-on-Ba antisite at 0 fills 46% of the sites equivalent to its own at 600 K, which is beyond the dilute limit, so the figures only show that such disorder is easy.

#### Br-poor

|  | 450 K | 600 K | 750 K | 900 K | E_f at 600 K (eV) |
|---|---|---|---|---|---|
| Fermi level (eV) | 0.94 | 0.96 | 0.99 | 1.01 |  |
| Eu-on-Ba antisite at 0 (cm⁻³) | 7.5×10²⁰ | 7.7×10²⁰ | 7.9×10²⁰ | 8.0×10²⁰ | 0.01 |
| Ba-on-Eu antisite at 0 (cm⁻³) | 1.1×10¹⁹ | 3.8×10¹⁹ | 7.9×10¹⁹ | 1.3×10²⁰ | 0.19 |
| Zn-on-Eu antisite at 0 (cm⁻³) | 1.2×10¹⁴ | 7.5×10¹⁵ | 8.8×10¹⁶ | 4.6×10¹⁷ | 0.64 |
| Br interstitial at −1 (cm⁻³) | 2.3×10¹¹ | 1.0×10¹⁴ | 4.1×10¹⁵ | 4.9×10¹⁶ | 0.86 |
| Eu-on-Zn antisite at 0 (cm⁻³) | 5.4×10¹⁰ | 2.3×10¹³ | 8.5×10¹⁴ | 9.5×10¹⁵ | 0.94 |
| Zn-on-Ba antisite at 0 (cm⁻³) | 2.3×10⁹ | 2.1×10¹² | 1.3×10¹⁴ | 2.0×10¹⁵ | 1.06 |
| Ba-on-Zn antisite at 0 (cm⁻³) | 1.3×10⁷ | 4.4×10¹⁰ | 5.7×10¹² | 1.5×10¹⁴ | 1.26 |
| Br vacancy at +1 (cm⁻³) | 7.1×10⁴ | 5.9×10⁸ | 1.3×10¹¹ | 4.4×10¹² | 1.48 |
| Eu vacancy at −2 (cm⁻³) | 9.5×10³ | 4.4×10⁸ | 3.0×10¹¹ | 2.5×10¹³ | 1.50 |
| Zn interstitial at 0 (cm⁻³) | 5.6×10¹ | 4.1×10⁶ | 3.5×10⁹ | 3.1×10¹¹ | 1.74 |
| Zn-on-Eu antisite at −1 (cm⁻³) | 2.6×10¹ | 3.5×10⁶ | 4.3×10⁹ | 5.2×10¹¹ | 1.75 |
| Ba vacancy at −2 (cm⁻³) | 5.7×10⁰ | 1.7×10⁶ | 3.5×10⁹ | 6.0×10¹¹ | 1.79 |
| Zn vacancy at −2 (cm⁻³) | under 1 | 4.4×10⁵ | 1.2×10⁹ | 2.5×10¹¹ | 1.86 |
| Zn-on-Ba antisite at −1 (cm⁻³) | under 1 | 6.8×10⁴ | 1.9×10⁸ | 3.8×10¹⁰ | 1.95 |
| Free holes (cm⁻³) | 2.3×10¹¹ | 1.0×10¹⁴ | 4.1×10¹⁵ | 4.9×10¹⁶ |  |
| Free electrons (cm⁻³) | under 1 | 3.9×10² | 1.5×10⁶ | 4.1×10⁸ |  |
| Fermi level after cooling to 300 K (eV) | 0.61 | 0.45 | 0.36 | 0.29 |  |
| Free holes after cooling (cm⁻³) | 2.3×10¹¹ | 1.0×10¹⁴ | 4.1×10¹⁵ | 4.9×10¹⁶ |  |
| Free electrons after cooling (cm⁻³) | under 1 | under 1 | under 1 | under 1 |  |

The neutrality was solved again 300 times, with each formation energy drawn independently from its error bar. The middle 68% of those put the Fermi level at 600 K at 0.94 to 0.99 eV and the Eu-on-Ba antisite at 0 at 7.0×10²⁰ to 8.5×10²⁰ cm⁻³, and after cooling gave 6.0×10¹³ to 1.7×10¹⁴ free holes and under 1 free electrons per cm³.

When Br-poor, the Eu-on-Ba antisite at 0 fills 46% of the sites equivalent to its own at 600 K, which is beyond the dilute limit, so the figures only show that such disorder is easy.

In cooling, each kind of defect keeps the number that it had when hot, and only its charge changes.

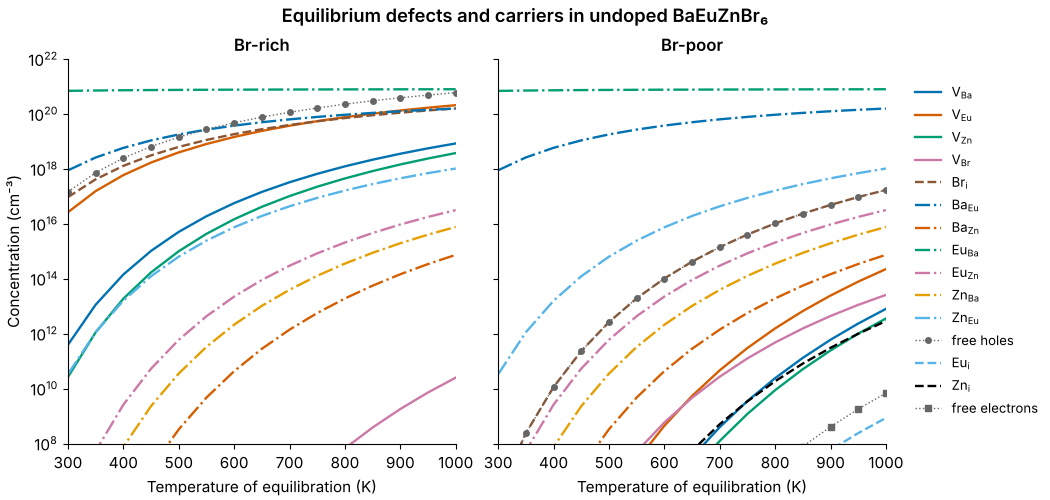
The concentrations of defects, summed over their charge states, and of carriers, if the crystal reaches equilibrium at each temperature. The formation energies and chemical potentials are those at 0 K. Two defects that compensate each other have nearly the same curve, so one can hide the other. What stays below the axis is left out.

### Limits on doping

Doping moves the Fermi level towards a band, which makes the defects of opposite sign cheaper, and it stops where one of them costs nothing. Each limit is taken at the point of the chemical potentials' region that favours it most, which a linear programme finds, and which can lie between corners. For p-type doping that is Δμ = −7.14 eV for Ba, −6.72 eV for Eu, −2.58 eV for Zn and −0.19 eV for Br. For n-type doping that is Δμ = −4.54 eV for Ba, −4.12 eV for Eu, 0.02 eV for Zn and −1.49 eV for Br. No native donor forbids p-type doping under the best conditions: the first, the Zn interstitial at +2, would cost nothing only with the Fermi level 1.44 eV inside the band. Even under the best conditions for n-type doping, the Eu vacancy at −2 costs nothing once the Fermi level rises to 1.71 eV, which is 1.21 eV short of the conduction band. This says nothing of whether a suitable dopant exists.

### Limits

The supercell has 72 atoms. In 126 atoms the energy changed by −0.01 eV for the Ba-on-Eu antisite at 0 and −0.01 eV for the Eu-on-Ba antisite at 0. Each kind was calculated on one site, from one start for each charge, except for the few that were started again, where the lowest corrected formation energy counts. Clusters and impurities are left out, so the commonest defect is only that among defects of single atoms. The diagrams, the sets and the equilibrium lack the Ba vacancy at −1, Ba interstitial at +2, Ba interstitial at +1, Ba-on-Eu antisite at +1, Ba-on-Zn antisite at +1, Eu vacancy at −1, Eu-on-Zn antisite at +1, Zn vacancy at −1, Zn vacancy at 0, Zn interstitial at +1, Zn-on-Ba antisite at +1, Zn-on-Eu antisite at +1 and Br vacancy at 0, for which no run reached a usable energy. In 5 of the states that count the energy had nearly stopped falling, but a force of over 0.1 eV/Å was left. The error bars cover the k-points, the charge correction and the unfinished relaxation, and leave out the cell's size, the functional and any lower minimum that no start found. The gap of 2.92 eV is that of r²SCAN+rVV10+U, against 2.94 eV in HSE06, and the free carriers and doping limits depend on it. Charges beyond those listed weren't tried. Semilocal DFT tends to bind holes on anions too weakly. The filling of the shells with U wasn't controlled, so part of an energy's change with k may be a change of filling. Spin–orbit coupling is left out. The balance between an ion's charges, and so the levels and chemical potentials, depends on U. The ions' moments start parallel. A Hubbard term is added, with U − J = 5.3 eV on the f shell of Eu (fitted to give HSE06's gap), in the crystal and in every phase that holds that element.

## Optical transitions of the defects in polymorph S267 of BaEuZnBr₆

Light moves an electron faster than the atoms can follow. So a defect absorbs at its level's distance from a band plus the energy by which its new charge then relaxes, and emits at that distance less the relaxation of its old one. Each of those relaxation energies needs one charge calculated with the atoms where the other charge had left them.

The supercell of 72 atoms, the settings of VASP's r²SCAN+rVV10+U, the formation energy and the crystal's chemical potentials are those of the native point defects. There the perfect cell's energy was −1354.0757 eV, and the band edges gave E_v = 0.771 eV and a gap of 2.92 eV.

In such a cell the atoms screen the old charge q′, and only the electrons screen the new one, q. A unit charge's images cost 0.4714 eV with the electronic permittivity (as DFT gave it for the dielectric response, with principal values of 3.22, 3.29 and 3.32) and 0.2143 eV with the static one, so the relaxed atoms hold a charge p = −q′(1 − 0.2143/0.4714). After Gake, Kumagai, Freysoldt and Oba, the correction is then the old charge's own, less 0.4714(q′ + p)², plus 0.4714(q + p)², less (q + p)C + (q − q′)C′. C is the constant by which the sudden change of potential at the far atoms differs from a point charge's, and C′ is the old charge's such constant, from its table. That point charge is put on the atom with the largest share of the orbital, if that is over a quarter, and otherwise on the defect. A transition's error bar has those two constants' scatter and the two states' change with k. Levels in the gap were taken with common defects first. The list needn't be complete, and some of its defects may be rare.

### The Zn-on-Eu antisite (0/−1)

Among the native defects, the two relaxed states gave these values.

| State | E_defect − E_perfect (eV) | Far atoms' constant (V) | E_corr (eV) | E_f against the pure elements, at E_F = 0 (eV) |
|---|---|---|---|---|
| Zn-on-Eu antisite at 0 | 34.753 | 0.000 | 0.000 | 4.78 |
| Zn-on-Eu antisite at −1 | 37.351 | 0.032 | 0.246 | 6.85 |

At charge 0, with the atoms of charge −1, VASP ended with these iterations and levels, in eV.

```
       N       E                     dE             d eps       ncg     rms          rms(c)
...
DAV:  17    -0.131835732309E+04   -0.98733E-03   -0.31190E-02  2264   0.129E+00    0.299E+00
DAV:  18    -0.131835981848E+04   -0.24954E-02   -0.32855E-02  2448   0.691E-01    0.291E+00
DAV:  19    -0.131836035897E+04   -0.54049E-03   -0.52491E-03  2120   0.238E-01    0.160E+00
DAV:  20    -0.131835972875E+04    0.63022E-03   -0.23351E-03  1512   0.270E-01    0.109E+00
DAV:  21    -0.131835965611E+04    0.72640E-04   -0.42140E-03  1928   0.226E-01    0.618E-01
DAV:  22    -0.131835967084E+04   -0.14726E-04   -0.13389E-03  1680   0.152E-01
   1 F= -.13183597E+04 E0= -.13183597E+04  d E =-.302866E-13  mag=    48.9990

  free  energy   TOTEN  =     -1318.35967084 eV
  energy  without entropy=    -1318.35967084  energy(sigma->0) =    -1318.35967084

 spin component 1
 k-point     1 :       0.2300    0.2700    0.2920
  band No.  band energies     occupation
    341       0.7557      1.00000
    342       0.7591      1.00000
    343       0.7679      1.00000
    344       0.7776      1.00000
    345       0.7824      1.00000
    346       0.8166      1.00000
    347       1.3605      0.00000
    348       4.0129      0.00000
    349       4.1571      0.00000
    350       4.1854      0.00000
    351       4.4220      0.00000
    352       4.4666      0.00000
 spin component 2
 k-point     1 :       0.2300    0.2700    0.2920
  band No.  band energies     occupation
    292      -0.8341      1.00000
    293      -0.7769      1.00000
    294      -0.7557      1.00000
    295      -0.7456      1.00000
    296      -0.7036      1.00000
    297      -0.6283      1.00000
    298       1.3847      0.00000
    299       4.1079      0.00000
    300       4.2563      0.00000
    301       4.2881      0.00000
    302       4.4882      0.00000
    303       4.5564      0.00000
```

This single point took 15 min of wall time on 16 CPU cores. Its potentials at the atoms were these, and are compared with those of the old charge's relaxed cell. Its atoms are Zn 1 to 9, Br 10 to 57, Ba 58 to 65 and Eu 66 to 72.

```
       1 -43.5226       2 -43.7807       3 -45.0188       4 -43.5068       5 -43.7056
       6 -43.6429       7 -43.7086       8 -43.5877       9 -43.7072      10 -69.3778
      11 -69.2004      12 -69.7426      13 -68.9744      14 -69.1627      15 -69.2784
      16 -68.6847      17 -68.5556      18 -69.2971      19 -68.9477      20 -69.6674
      21 -69.1422      22 -69.3103      23 -69.1312      24 -68.9869      25 -68.8656
      26 -69.0526      27 -69.2794      28 -68.7281      29 -68.5476      30 -69.6818
      31 -68.9167      32 -69.3697      33 -69.1303      34 -69.3212      35 -69.0884
      36 -68.9345      37 -69.0376      38 -69.0050      39 -69.2927      40 -68.5311
      41 -69.7491      42 -69.1781      43 -69.2031      44 -69.4220      45 -69.2893
      46 -69.2536      47 -69.1748      48 -68.8895      49 -68.9723      50 -68.9731
      51 -69.0431      52 -68.6084      53 -68.5904      54 -69.2602      55 -69.0370
      56 -69.3677      57 -69.2268      58 -43.6112      59 -43.7292      60 -43.5698
      61 -43.6058      62 -43.6732      63 -43.7643      64 -43.8435      65 -43.6320
      66 -45.6194      67 -45.4427      68 -45.5382      69 -45.4253      70 -45.5120
      71 -45.4361      72 -45.3646
```

Here p = 0.545, and C = 0.037 V with a scatter of 0.021 V, so the correction is 0.246 − 0.4714 × (−0.455)² + 0.4714 × (0.545)² − (0.545)(0.037) − (+1)(0.032) = +0.237 eV. Charge 0 then relaxes by (−1318.3597 + (0.237)) − (−1319.3229 + (0.000)) = 1.20 eV.

At charge −1, with the atoms of charge 0, VASP ended with these iterations and levels, in eV.

```
       N       E                     dE             d eps       ncg     rms          rms(c)
...
DAV:  16    -0.131598183878E+04   -0.92158E-02   -0.40872E-02  2400   0.945E-01    0.409E+00
DAV:  17    -0.131597783855E+04    0.40002E-02   -0.19209E-02  2504   0.627E-01    0.217E+00
DAV:  18    -0.131597831157E+04   -0.47301E-03   -0.62560E-03  2368   0.284E-01    0.139E+00
DAV:  19    -0.131597915506E+04   -0.84349E-03   -0.49581E-03  2136   0.271E-01    0.123E+00
DAV:  20    -0.131597941705E+04   -0.26199E-03   -0.29409E-03  2024   0.158E-01    0.575E-01
DAV:  21    -0.131597949000E+04   -0.72953E-04   -0.22049E-04   960   0.114E-01
   1 F= -.13159795E+04 E0= -.13159795E+04  d E =-.629560E-20  mag=    50.0000

  free  energy   TOTEN  =     -1315.97949000 eV
  energy  without entropy=    -1315.97949000  energy(sigma->0) =    -1315.97949000

 spin component 1
 k-point     1 :       0.2300    0.2700    0.2920
  band No.  band energies     occupation
    342       0.7668      1.00000
    343       0.7729      1.00000
    344       0.7947      1.00000
    345       0.8089      1.00000
    346       0.8366      1.00000
    347       3.4958      1.00000
    348       3.9349      0.00000
    349       4.1362      0.00000
    350       4.2176      0.00000
    351       4.3574      0.00000
    352       4.3997      0.00000
    353       4.4612      0.00000
 spin component 2
 k-point     1 :       0.2300    0.2700    0.2920
  band No.  band energies     occupation
    292      -0.7762      1.00000
    293      -0.7389      1.00000
    294      -0.7086      1.00000
    295      -0.6658      1.00000
    296      -0.6009      1.00000
    297      -0.4840      1.00000
    298       3.9036      0.00000
    299       4.1227      0.00000
    300       4.2742      0.00000
    301       4.3723      0.00000
    302       4.5004      0.00000
    303       4.5321      0.00000
```

This single point took 15 min of wall time on 16 CPU cores. Its potentials at the atoms were these, and are compared with those of the old charge's relaxed cell. Its atoms are Zn 1 to 9, Br 10 to 57, Ba 58 to 65 and Eu 66 to 72.

```
       1 -43.4267       2 -43.3244       3 -42.7041       4 -43.6950       5 -43.5383
       6 -43.7524       7 -43.7836       8 -43.7060       9 -43.8814      10 -69.3924
      11 -69.2442      12 -69.0560      13 -69.0052      14 -69.2909      15 -69.4390
      16 -68.7186      17 -68.7859      18 -69.1346      19 -69.0705      20 -68.8465
      21 -69.2162      22 -69.5058      23 -69.3504      24 -69.0901      25 -69.1454
      26 -69.2761      27 -69.4253      28 -68.7857      29 -68.7781      30 -69.1249
      31 -69.1401      32 -69.3882      33 -69.3333      34 -68.6894      35 -69.1210
      36 -69.0813      37 -68.4579      38 -69.1678      39 -69.2561      40 -68.6140
      41 -68.6366      42 -69.3283      43 -69.2144      44 -69.5213      45 -69.3117
      46 -69.4023      47 -69.0191      48 -69.1161      49 -69.0501      50 -68.9362
      51 -68.8765      52 -68.6810      53 -68.6636      54 -69.3948      55 -69.1009
      56 -69.5808      57 -69.3065      58 -43.8160      59 -43.7306      60 -43.7336
      61 -43.8400      62 -43.6096      63 -43.7109      64 -43.8902      65 -43.7419
      66 -45.4758      67 -45.5542      68 -45.5676      69 -45.6299      70 -45.3474
      71 -45.6310      72 -45.4679
```

Here p = 0.000, and C = −0.070 V with a scatter of 0.049 V, so the correction is 0.000 − 0.4714 × (0.000)² + 0.4714 × (−1.000)² − (−1.000)(−0.070) − (−1)(0.000) = +0.402 eV. Charge −1 then relaxes by (−1315.9795 + (0.402)) − (−1316.7246 + (0.246)) = 0.90 eV.

The level is the difference of the two formation energies, 6.85 − (4.78) = 2.07 eV above the valence band. Between the two relaxed structures the atoms move by ΔQ = √(Σ m Δr²) = 10.63 amu^½ Å, and the furthest by 0.62 Å. ΔQ counts only the supercell's atoms, so the frequency takes the relaxation energies E′ before any correction, 0.963 eV at charge 0 and 0.745 eV at −1. Taking that one coordinate as harmonic, ħω = ħ√(2E′)/ΔQ is then 8.4 and 7.4 meV. The Huang–Rhys factors, the corrected energies over those, are 142.1 and 121.3. An emission band's width is √(8 ln 2) S_g ħω_g √(coth(ħω_e/2kT)/S_e), where g is the state that it ends in and e the one that it starts from.

| The carrier comes from or goes to the | Zero-phonon line (eV) | Absorption (eV) | Emission (eV) | Width at 300 K (eV) |
|---|---|---|---|---|
| conduction band | 2.92 − 2.07 = 0.85 | 0.85 + 1.20 = 2.05 ± 0.04 | 0.85 − 0.90 = −0.05 ± 0.05 (so no light) |  |
| valence band | 2.07 | 2.07 + 0.90 = 2.97 ± 0.05 | 2.07 − 1.20 = 0.87 ± 0.04 | 0.68 |

### The Zn-on-Ba antisite (0/−1)

Among the native defects, the two relaxed states gave these values.

| State | E_defect − E_perfect (eV) | Far atoms' constant (V) | E_corr (eV) | E_f against the pure elements, at E_F = 0 (eV) |
|---|---|---|---|---|
| Zn-on-Ba antisite at 0 | 23.247 | 0.000 | 0.000 | 5.62 |
| Zn-on-Ba antisite at −1 | 25.601 | 0.057 | 0.272 | 7.47 |

At charge 0, with the atoms of charge −1, VASP ended with these iterations and levels, in eV.

```
       N       E                     dE             d eps       ncg     rms          rms(c)
...
DAV:  17    -0.132976844349E+04   -0.23080E-02   -0.36410E-02  2600   0.837E-01    0.229E+00
DAV:  18    -0.132977024457E+04   -0.18011E-02   -0.13522E-02  2584   0.452E-01    0.287E+00
DAV:  19    -0.132976898651E+04    0.12581E-02   -0.33199E-03  1808   0.290E-01    0.140E+00
DAV:  20    -0.132976896797E+04    0.18532E-04   -0.53205E-03  1936   0.347E-01    0.748E-01
DAV:  21    -0.132976913827E+04   -0.17030E-03   -0.24795E-03  1896   0.190E-01    0.469E-01
DAV:  22    -0.132976901106E+04    0.12721E-03   -0.63680E-04  1128   0.173E-01
   1 F= -.13297690E+04 E0= -.13297690E+04  d E =-.175191E-11  mag=    56.0001

  free  energy   TOTEN  =     -1329.76901106 eV
  energy  without entropy=    -1329.76901106  energy(sigma->0) =    -1329.76901106

 spin component 1
 k-point     1 :       0.2300    0.2700    0.2920
  band No.  band energies     occupation
    348       0.7158      1.00000
    349       0.7203      1.00000
    350       0.7222      1.00000
    351       0.7372      1.00000
    352       0.7517      1.00000
    353       0.7751      1.00000
    354       1.0281      0.00000
    355       3.9544      0.00000
    356       4.1039      0.00000
    357       4.1445      0.00000
    358       4.3476      0.00000
    359       4.4288      0.00000
 spin component 2
 k-point     1 :       0.2300    0.2700    0.2920
  band No.  band energies     occupation
    292      -0.8229      1.00000
    293      -0.7941      1.00000
    294      -0.7664      1.00000
    295      -0.7544      1.00000
    296      -0.7130      1.00000
    297      -0.6515      1.00000
    298       1.1068      0.00000
    299       4.0660      0.00000
    300       4.2177      0.00000
    301       4.2734      0.00000
    302       4.4268      0.00000
    303       4.5366      0.00000
```

This single point took 12 min of wall time on 16 CPU cores. Its potentials at the atoms were these, and are compared with those of the old charge's relaxed cell. Its atoms are Zn 1 to 9, Br 10 to 57, Ba 58 to 64 and Eu 65 to 72.

```
       1 -43.8091       2 -43.6922       3 -45.1425       4 -43.5676       5 -43.7561
       6 -43.5754       7 -43.6795       8 -43.5548       9 -43.7745      10 -69.2908
      11 -68.9843      12 -68.7861      13 -68.8300      14 -69.1257      15 -69.3143
      16 -68.5693      17 -69.7657      18 -69.1948      19 -69.9940      20 -69.3794
      21 -69.3041      22 -69.3313      23 -69.2799      24 -69.0992      25 -69.1129
      26 -69.0859      27 -69.3780      28 -69.7290      29 -68.5619      30 -69.3867
      31 -69.0169      32 -69.4235      33 -69.2764      34 -69.3416      35 -69.2130
      36 -68.9117      37 -68.9281      38 -69.0134      39 -69.2836      40 -68.7034
      41 -68.6792      42 -69.2520      43 -69.0017      44 -69.3446      45 -69.1868
      46 -69.2764      47 -69.1506      48 -68.9465      49 -68.9007      50 -69.1974
      51 -69.2893      52 -68.5361      53 -68.5272      54 -69.3428      55 -68.9711
      56 -69.4271      57 -69.1930      58 -43.6246      59 -43.8646      60 -43.6689
      61 -43.5774      62 -43.6518      63 -43.7891      64 -43.6545      65 -45.4960
      66 -45.4333      67 -45.4765      68 -45.8576      69 -45.4799      70 -45.4652
      71 -45.7035      72 -45.4330
```

Here p = 0.545, and C = 0.035 V with a scatter of 0.017 V, so the correction is 0.272 − 0.4714 × (−0.455)² + 0.4714 × (0.545)² − (0.545)(0.035) − (+1)(0.057) = +0.238 eV. Charge 0 then relaxes by (−1329.7690 + (0.238)) − (−1330.8286 + (0.000)) = 1.30 eV.

At charge −1, with the atoms of charge 0, VASP ended with these iterations and levels, in eV.

```
       N       E                     dE             d eps       ncg     rms          rms(c)
...
DAV:  18    -0.132717868523E+04   -0.86693E-03   -0.98189E-03  2552   0.260E-01    0.216E+00
DAV:  19    -0.132717896451E+04   -0.27928E-03   -0.34249E-03  1952   0.257E-01    0.188E+00
DAV:  20    -0.132717875014E+04    0.21436E-03   -0.47705E-03  2040   0.307E-01    0.144E+00
DAV:  21    -0.132717937397E+04   -0.62383E-03   -0.30449E-03  1880   0.196E-01    0.765E-01
DAV:  22    -0.132717954652E+04   -0.17255E-03   -0.73951E-04  1200   0.146E-01    0.706E-01
DAV:  23    -0.132717957284E+04   -0.26320E-04   -0.20885E-04   976   0.119E-01
   1 F= -.13271796E+04 E0= -.13271796E+04  d E =-.112571E-09  mag=    56.9994

  free  energy   TOTEN  =     -1327.17957284 eV
  energy  without entropy=    -1327.17957284  energy(sigma->0) =    -1327.17957284

 spin component 1
 k-point     1 :       0.2300    0.2700    0.2920
  band No.  band energies     occupation
    349       0.7341      1.00000
    350       0.7407      1.00000
    351       0.7574      1.00000
    352       0.7622      1.00000
    353       0.7877      1.00000
    354       3.7533      1.00000
    355       3.9250      0.00000
    356       4.0254      0.00000
    357       4.0850      0.00000
    358       4.3369      0.00000
    359       4.3905      0.00000
    360       4.4286      0.00000
 spin component 2
 k-point     1 :       0.2300    0.2700    0.2920
  band No.  band energies     occupation
    292      -0.8419      1.00000
    293      -0.8101      1.00000
    294      -0.7931      1.00000
    295      -0.7754      1.00000
    296      -0.6818      1.00000
    297      -0.5826      1.00000
    298       3.9869      0.00000
    299       4.1513      0.00000
    300       4.2217      0.00000
    301       4.3238      0.00000
    302       4.4590      0.00000
    303       4.5163      0.00000
```

This single point took 16 min of wall time on 16 CPU cores. Its potentials at the atoms were these, and are compared with those of the old charge's relaxed cell. Its atoms are Zn 1 to 9, Br 10 to 57, Ba 58 to 64 and Eu 65 to 72.

```
       1 -43.5883       2 -43.8065       3 -43.2409       4 -43.6830       5 -43.8173
       6 -43.5049       7 -43.5601       8 -43.7197       9 -43.7985      10 -69.3608
      11 -68.6658      12 -68.5515      13 -68.5924      14 -68.7127      15 -69.3968
      16 -68.6730      17 -69.1974      18 -69.3675      19 -69.4010      20 -69.4800
      21 -68.8462      22 -69.3884      23 -69.2915      24 -69.1142      25 -69.0885
      26 -69.2677      27 -69.3178      28 -69.1439      29 -68.7442      30 -69.3482
      31 -69.1270      32 -69.5475      33 -69.3305      34 -69.3883      35 -69.3682
      36 -69.1102      37 -69.0750      38 -69.2039      39 -69.4310      40 -68.7730
      41 -68.7206      42 -69.2259      43 -69.1247      44 -69.2816      45 -69.2325
      46 -69.4552      47 -69.3013      48 -68.9783      49 -69.0841      50 -69.2408
      51 -69.3887      52 -68.7248      53 -68.7641      54 -69.3687      55 -69.1247
      56 -69.5461      57 -69.4279      58 -43.7065      59 -43.8122      60 -43.7792
      61 -43.6596      62 -43.8385      63 -43.7840      64 -43.8283      65 -45.4900
      66 -45.3884      67 -45.6280      68 -45.5684      69 -45.6114      70 -45.5473
      71 -45.5071      72 -45.5701
```

Here p = 0.000, and C = −0.079 V with a scatter of 0.041 V, so the correction is 0.000 − 0.4714 × (0.000)² + 0.4714 × (−1.000)² − (−1.000)(−0.079) − (−1)(0.000) = +0.393 eV. Charge −1 then relaxes by (−1327.1796 + (0.393)) − (−1328.4752 + (0.272)) = 1.42 eV.

The level is the difference of the two formation energies, 7.47 − (5.62) = 1.85 eV above the valence band. No band shape: the two structures differ by up to 1.2 Å, by a rebuilding or a change of site, so absorption and emission needn't belong to one cycle.

| The carrier comes from or goes to the | Zero-phonon line (eV) | Absorption (eV) | Emission (eV) | Width at 300 K (eV) |
|---|---|---|---|---|
| conduction band | 2.92 − 1.85 = 1.07 | 1.07 + 1.30 = 2.36 ± 0.04 | 1.07 − 1.42 = −0.35 ± 0.05 (so no light) |  |
| valence band | 1.85 | 1.85 + 1.42 = 3.27 ± 0.05 | 1.85 − 1.30 = 0.56 ± 0.04 |  |

### The Zn interstitial (0/−1)

Among the native defects, the two relaxed states gave these values.

| State | E_defect − E_perfect (eV) | Far atoms' constant (V) | E_corr (eV) | E_f against the pure elements, at E_F = 0 (eV) |
|---|---|---|---|---|
| Zn interstitial at 0 | −6.801 | 0.000 | 0.000 | 1.76 |
| Zn interstitial at −1 | −3.798 | −0.076 | 0.138 | 4.13 |

At charge 0, with the atoms of charge −1, VASP ended with these iterations and levels, in eV.

```
       N       E                     dE             d eps       ncg     rms          rms(c)
...
DAV:  16    -0.136025314765E+04   -0.89209E-02   -0.18310E-02  2568   0.641E-01    0.420E+00
DAV:  17    -0.136025298064E+04    0.16701E-03   -0.35589E-02  2520   0.971E-01    0.247E+00
DAV:  18    -0.136025422707E+04   -0.12464E-02   -0.10689E-02  2512   0.354E-01    0.142E+00
DAV:  19    -0.136025438370E+04   -0.15663E-03   -0.36197E-03  1960   0.261E-01    0.193E+00
DAV:  20    -0.136025431692E+04    0.66783E-04   -0.35915E-03  1808   0.221E-01    0.132E+00
DAV:  21    -0.136025429008E+04    0.26836E-04   -0.11272E-03  1536   0.154E-01
   1 F= -.13602543E+04 E0= -.13602543E+04  d E =-.324776E-18  mag=    55.9991

  free  energy   TOTEN  =     -1360.25429008 eV
  energy  without entropy=    -1360.25429008  energy(sigma->0) =    -1360.25429008

 spin component 1
 k-point     1 :       0.2300    0.2700    0.2920
  band No.  band energies     occupation
    353       0.8848      1.00000
    354       0.8883      1.00000
    355       0.8914      1.00000
    356       0.9038      1.00000
    357       0.9104      1.00000
    358       0.9411      1.00000
    359       2.1908      0.00000
    360       3.7402      0.00000
    361       4.1252      0.00000
    362       4.2693      0.00000
    363       4.3355      0.00000
    364       4.4178      0.00000
 spin component 2
 k-point     1 :       0.2300    0.2700    0.2920
  band No.  band energies     occupation
    297      -0.6453      1.00000
    298      -0.6253      1.00000
    299      -0.5733      1.00000
    300      -0.5436      1.00000
    301      -0.4857      1.00000
    302      -0.0467      1.00000
    303       2.2012      0.00000
    304       3.8636      0.00000
    305       4.2208      0.00000
    306       4.3690      0.00000
    307       4.4269      0.00000
    308       4.4978      0.00000
```

This single point took 14 min of wall time on 16 CPU cores. Its potentials at the atoms were these, and are compared with those of the old charge's relaxed cell. Its atoms are Zn 1 to 9, Br 10 to 57, Ba 58 to 65 and Eu 66 to 73.

```
       1 -43.6359       2 -43.8896       3 -43.7891       4 -43.5782       5 -43.4145
       6 -43.6725       7 -43.3957       8 -43.6123       9 -43.8511      10 -69.1421
      11 -69.1190      12 -68.8744      13 -68.7034      14 -68.9091      15 -69.1884
      16 -68.4914      17 -68.4625      18 -69.0932      19 -68.9664      20 -69.4267
      21 -69.5953      22 -69.1636      23 -69.0607      24 -68.8247      25 -68.7407
      26 -68.9258      27 -69.1781      28 -68.3973      29 -68.4361      30 -69.1148
      31 -69.3664      32 -69.2602      33 -69.1140      34 -69.3917      35 -69.0060
      36 -68.8293      37 -68.8766      38 -69.3139      39 -69.1055      40 -68.5092
      41 -68.4382      42 -69.3352      43 -68.9114      44 -69.3320      45 -69.0640
      46 -69.5149      47 -69.0518      48 -68.7846      49 -68.8882      50 -69.0412
      51 -69.1927      52 -68.4547      53 -68.4683      54 -69.1187      55 -68.8513
      56 -69.3161      57 -68.9757      58 -43.7791      59 -43.5366      60 -43.4554
      61 -43.5790      62 -43.5223      63 -43.5012      64 -43.5368      65 -43.5289
      66 -45.4047      67 -45.3600      68 -45.3545      69 -45.2387      70 -45.2980
      71 -45.2944      72 -45.3119      73 -45.3604
```

Here p = 0.545, and C = 0.038 V with a scatter of 0.040 V, so the correction is 0.138 − 0.4714 × (−0.455)² + 0.4714 × (0.545)² − (0.545)(0.038) − (+1)(−0.076) = +0.236 eV. Charge 0 then relaxes by (−1360.2543 + (0.236)) − (−1360.8771 + (0.000)) = 0.86 eV.

At charge −1, with the atoms of charge 0, VASP ended with these iterations and levels, in eV.

```
       N       E                     dE             d eps       ncg     rms          rms(c)
...
DAV:  17    -0.135695248478E+04    0.20241E-02   -0.23774E-02  2592   0.592E-01    0.223E+00
DAV:  18    -0.135695362406E+04   -0.11393E-02   -0.71027E-03  2552   0.252E-01    0.150E+00
DAV:  19    -0.135695507105E+04   -0.14470E-02   -0.40093E-03  2056   0.317E-01    0.862E-01
DAV:  20    -0.135695538493E+04   -0.31388E-03   -0.48252E-03  2040   0.254E-01    0.718E-01
DAV:  21    -0.135695572611E+04   -0.34118E-03   -0.15151E-03  1416   0.187E-01    0.686E-01
DAV:  22    -0.135695580822E+04   -0.82113E-04   -0.43339E-04  1160   0.145E-01
   1 F= -.13569558E+04 E0= -.13569558E+04  d E =-.312528E-06  mag=    56.9998

  free  energy   TOTEN  =     -1356.95580822 eV
  energy  without entropy=    -1356.95580791  energy(sigma->0) =    -1356.95580807

 spin component 1
 k-point     1 :       0.2300    0.2700    0.2920
  band No.  band energies     occupation
    354       0.9459      1.00000
    355       0.9571      1.00000
    356       0.9769      1.00000
    357       0.9868      1.00000
    358       1.3042      1.00000
    359       3.9416      1.00000
    360       4.0712      0.00000
    361       4.1631      0.00000
    362       4.4426      0.00000
    363       4.4578      0.00000
    364       4.5455      0.00000
    365       4.5712      0.00000
 spin component 2
 k-point     1 :       0.2300    0.2700    0.2920
  band No.  band energies     occupation
    297      -0.7486      1.00000
    298      -0.7417      1.00000
    299      -0.7024      1.00000
    300      -0.6586      1.00000
    301      -0.5810      1.00000
    302       1.3078      1.00000
    303       4.1611      0.00000
    304       4.2984      0.00000
    305       4.3309      0.00000
    306       4.5426      0.00000
    307       4.6323      0.00000
    308       4.6616      0.00000
```

This single point took 12 min of wall time on 16 CPU cores. Its potentials at the atoms were these, and are compared with those of the old charge's relaxed cell. Its atoms are Zn 1 to 9, Br 10 to 57, Ba 58 to 65 and Eu 66 to 73.

```
       1 -43.4873       2 -43.5687       3 -43.5664       4 -43.1895       5 -43.5479
       6 -43.5163       7 -43.5912       8 -43.5540       9 -41.9466      10 -69.2591
      11 -69.0996      12 -68.9241      13 -68.8534      14 -69.0416      15 -69.2779
      16 -68.6156      17 -68.4356      18 -69.2169      19 -68.9035      20 -69.3316
      21 -69.1551      22 -69.2675      23 -69.0859      24 -68.8715      25 -68.9562
      26 -69.1336      27 -69.2220      28 -68.6034      29 -68.6327      30 -69.1349
      31 -69.0435      32 -69.1753      33 -69.2282      34 -69.2346      35 -68.9398
      36 -68.9013      37 -68.9461      38 -69.0729      39 -69.2386      40 -68.5420
      41 -68.5861      42 -69.1390      43 -69.0449      44 -69.3320      45 -69.1827
      46 -69.2797      47 -69.1212      48 -68.8584      49 -68.9152      50 -69.0142
      51 -69.0582      52 -68.5694      53 -68.6163      54 -69.1521      55 -68.9928
      56 -69.2731      57 -69.3110      58 -43.5700      59 -43.4435      60 -43.5181
      61 -43.6951      62 -43.6136      63 -43.6066      64 -43.6095      65 -43.6289
      66 -45.3172      67 -45.4322      68 -45.3544      69 -45.3838      70 -45.4035
      71 -45.3694      72 -45.1615      73 -45.3485
```

Here p = 0.000, and C = −0.145 V with a scatter of 0.083 V, so the correction is 0.000 − 0.4714 × (0.000)² + 0.4714 × (−1.000)² − (−1.000)(−0.145) − (−1)(0.000) = +0.327 eV. Charge −1 then relaxes by (−1356.9558 + (0.327)) − (−1357.8732 + (0.138)) = 1.11 eV. At these atoms the electron is spread widely enough to count as a band's, so the defect's own relaxation energy may be larger than this.

The level is the difference of the two formation energies, 4.13 − (1.76) = 2.37 eV above the valence band. No band shape: the two structures differ by up to 8.9 Å, by a rebuilding or a change of site, so absorption and emission needn't belong to one cycle. A carrier spread out at the other charge's atoms, so the marked energies may be only bounds, with no band shape.

| The carrier comes from or goes to the | Zero-phonon line (eV) | Absorption (eV) | Emission (eV) | Width at 300 K (eV) |
|---|---|---|---|---|
| conduction band | 2.92 − 2.37 = 0.55 | 0.55 + 0.86 = 1.41 ± 0.06 | 0.55 − 1.11 = −0.56 ± 0.09 or less (so no light) |  |
| valence band | 2.37 | 2.37 + 1.11 = 3.48 ± 0.09 or more | 2.37 − 0.86 = 1.51 ± 0.06 |  |

### The Eu interstitial (0/−1)

Among the native defects, the two relaxed states gave these values.

| State | E_defect − E_perfect (eV) | Far atoms' constant (V) | E_corr (eV) | E_f against the pure elements, at E_F = 0 (eV) |
|---|---|---|---|---|
| Eu interstitial at 0 | −39.481 | 0.000 | 0.000 | −0.94 |
| Eu interstitial at −1 | −36.142 | −0.134 | 0.080 | 1.71 |

At charge 0, with the atoms of charge −1, VASP ended with these iterations and levels, in eV.

```
       N       E                     dE             d eps       ncg     rms          rms(c)
...
DAV:  17    -0.139201954845E+04    0.16925E-02   -0.27442E-02  2736   0.696E-01    0.219E+00
DAV:  18    -0.139202031911E+04   -0.77067E-03   -0.10342E-02  2672   0.262E-01    0.194E+00
DAV:  19    -0.139202066268E+04   -0.34357E-03   -0.15804E-03  1840   0.162E-01    0.150E+00
DAV:  20    -0.139202048031E+04    0.18237E-03   -0.15029E-03  1680   0.286E-01    0.949E-01
DAV:  21    -0.139202031767E+04    0.16265E-03   -0.40967E-03  2120   0.217E-01    0.470E-01
DAV:  22    -0.139202028877E+04    0.28893E-04   -0.12544E-03  1656   0.191E-01
   1 F= -.13920203E+04 E0= -.13920203E+04  d E =-.151767E-12  mag=    63.0000

  free  energy   TOTEN  =     -1392.02028877 eV
  energy  without entropy=    -1392.02028877  energy(sigma->0) =    -1392.02028877

 spin component 1
 k-point     1 :       0.2300    0.2700    0.2920
  band No.  band energies     occupation
    359       1.1614      1.00000
    360       1.1719      1.00000
    361       1.1789      1.00000
    362       1.1899      1.00000
    363       1.2301      1.00000
    364       1.3250      1.00000
    365       1.5286      0.00000
    366       4.0998      0.00000
    367       4.1894      0.00000
    368       4.2273      0.00000
    369       4.2678      0.00000
    370       4.3248      0.00000
 spin component 2
 k-point     1 :       0.2300    0.2700    0.2920
  band No.  band energies     occupation
    296      -0.5214      1.00000
    297      -0.4786      1.00000
    298      -0.4473      1.00000
    299      -0.3273      1.00000
    300      -0.2496      1.00000
    301       1.2228      1.00000
    302       1.5658      0.00000
    303       4.2182      0.00000
    304       4.2954      0.00000
    305       4.3524      0.00000
    306       4.3901      0.00000
    307       4.4891      0.00000
```

This single point took 14 min of wall time on 16 CPU cores. Its potentials at the atoms were these, and are compared with those of the old charge's relaxed cell. Its atoms are Zn 1 to 8, Br 9 to 56, Ba 57 to 64 and Eu 65 to 73.

```
       1 -43.4856       2 -42.1765       3 -44.9217       4 -43.6320       5 -43.3416
       6 -43.5667       7 -43.2933       8 -43.6364       9 -68.9359      10 -69.0891
      11 -68.6372      12 -68.7230      13 -68.7729      14 -69.1483      15 -68.3939
      16 -68.4168      17 -68.3610      18 -68.8715      19 -68.6688      20 -69.2815
      21 -69.1091      22 -69.1536      23 -68.7504      24 -69.0109      25 -68.8687
      26 -69.1666      27 -68.3231      28 -69.0024      29 -69.0274      30 -69.6020
      31 -69.2097      32 -70.0490      33 -69.1227      34 -69.3798      35 -68.8859
      36 -68.8423      37 -69.9903      38 -68.4911      39 -68.2919      40 -68.4417
      41 -69.1613      42 -68.8285      43 -69.2515      44 -68.9867      45 -69.1678
      46 -68.3808      47 -68.8394      48 -68.7000      49 -68.9030      50 -69.2433
      51 -68.4870      52 -68.1938      53 -69.2123      54 -68.6636      55 -69.3615
      56 -68.8831      57 -43.6437      58 -43.4315      59 -43.6793      60 -44.1239
      61 -43.4057      62 -43.6264      63 -43.4061      64 -43.4929      65 -45.1960
      66 -45.2767      67 -44.9589      68 -45.1857      69 -45.3988      70 -45.1662
      71 -45.2202      72 -45.5228      73 -45.5113
```

Here p = 0.545, and C = 0.028 V with a scatter of 0.019 V, so the correction is 0.080 − 0.4714 × (−0.455)² + 0.4714 × (0.545)² − (0.545)(0.028) − (+1)(−0.134) = +0.242 eV. Charge 0 then relaxes by (−1392.0203 + (0.242)) − (−1393.5565 + (0.000)) = 1.78 eV.

At charge −1, with the atoms of charge 0, VASP ended with these iterations and levels, in eV.

```
       N       E                     dE             d eps       ncg     rms          rms(c)
...
DAV:  19    -0.138949543605E+04   -0.16790E-04   -0.47172E-03  2344   0.179E-01    0.192E+00
DAV:  20    -0.138949499886E+04    0.43719E-03   -0.15595E-03  1488   0.155E-01    0.141E+00
DAV:  21    -0.138949530017E+04   -0.30130E-03   -0.21443E-03  1760   0.242E-01    0.779E-01
DAV:  22    -0.138949512089E+04    0.17928E-03   -0.34468E-03  2016   0.229E-01    0.504E-01
DAV:  23    -0.138949538343E+04   -0.26255E-03   -0.10652E-03  1480   0.190E-01    0.276E-01
DAV:  24    -0.138949548381E+04   -0.10037E-03   -0.48196E-04  1208   0.112E-01
   1 F= -.13894955E+04 E0= -.13894954E+04  d E =-.122020E-03  mag=    64.0002

  free  energy   TOTEN  =     -1389.49548381 eV
  energy  without entropy=    -1389.49536179  energy(sigma->0) =    -1389.49542280

 spin component 1
 k-point     1 :       0.2300    0.2700    0.2920
  band No.  band energies     occupation
    360       1.0325      1.00000
    361       1.0362      1.00000
    362       1.0576      1.00000
    363       1.0871      1.00000
    364       1.3402      1.00000
    365       4.0683      0.99869
    366       4.1534      0.00131
    367       4.2098      0.00000
    368       4.3110      0.00000
    369       4.3918      0.00000
    370       4.4232      0.00000
    371       4.4940      0.00000
 spin component 2
 k-point     1 :       0.2300    0.2700    0.2920
  band No.  band energies     occupation
    296      -0.5803      1.00000
    297      -0.5467      1.00000
    298      -0.5004      1.00000
    299      -0.4728      1.00000
    300      -0.4250      1.00000
    301       1.2808      1.00000
    302       4.2587      0.00000
    303       4.3391      0.00000
    304       4.4765      0.00000
    305       4.5331      0.00000
    306       4.6092      0.00000
    307       4.6327      0.00000
```

This single point took 16 min of wall time on 16 CPU cores. Its potentials at the atoms were these, and are compared with those of the old charge's relaxed cell. Its atoms are Zn 1 to 8, Br 9 to 56, Ba 57 to 64 and Eu 65 to 73.

```
       1 -43.3088       2 -42.1246       3 -43.7296       4 -43.5516       5 -43.4734
       6 -43.4929       7 -43.4551       8 -43.2956       9 -69.0507      10 -69.1176
      11 -68.7657      12 -68.7683      13 -68.9619      14 -69.0822      15 -68.6189
      16 -68.5576      17 -68.4447      18 -68.8043      19 -68.7461      20 -69.1806
      21 -69.2120      22 -69.0037      23 -69.0272      24 -68.8243      25 -69.0475
      26 -69.2414      27 -68.4562      28 -68.6186      29 -69.1481      30 -69.2569
      31 -69.2566      32 -69.4233      33 -69.0778      34 -69.0607      35 -68.7566
      36 -68.9705      37 -69.4272      38 -68.5323      39 -68.3701      40 -68.5837
      41 -69.1242      42 -68.9288      43 -69.2154      44 -69.1491      45 -69.4206
      46 -68.3921      47 -68.9199      48 -68.9203      49 -68.8762      50 -69.2025
      51 -68.5116      52 -68.5098      53 -68.9833      54 -68.8574      55 -69.2248
      56 -69.0845      57 -43.4784      58 -43.5800      59 -43.4399      60 -43.7810
      61 -43.6791      62 -43.5947      63 -43.5898      64 -43.6688      65 -45.2638
      66 -45.3437      67 -45.0991      68 -45.3165      69 -45.3066      70 -45.1560
      71 -45.2936      72 -45.3457      73 -45.3065
```

Here p = 0.000, and C = −0.150 V with a scatter of 0.100 V, so the correction is 0.000 − 0.4714 × (0.000)² + 0.4714 × (−1.000)² − (−1.000)(−0.150) − (−1)(0.000) = +0.321 eV. Charge −1 then relaxes by (−1389.4954 + (0.321)) − (−1390.2177 + (0.080)) = 0.96 eV. At these atoms the electron is spread widely enough to count as a band's, so the defect's own relaxation energy may be larger than this.

The level is the difference of the two formation energies, 1.71 − (−0.94) = 2.65 eV above the valence band. At charge −1 an electron is on a host Zn 4.0 Å away. A carrier spread out at the other charge's atoms, so the marked energies may be only bounds, with no band shape.

| The carrier comes from or goes to the | Zero-phonon line (eV) | Absorption (eV) | Emission (eV) | Width at 300 K (eV) |
|---|---|---|---|---|
| conduction band | 2.92 − 2.65 = 0.27 | 0.27 + 1.78 = 2.05 ± 0.08 | 0.27 − 0.96 = −0.69 ± 0.11 or less (so no light) |  |
| valence band | 2.65 | 2.65 + 0.96 = 3.61 ± 0.11 or more | 2.65 − 1.78 = 0.87 ± 0.08 |  |

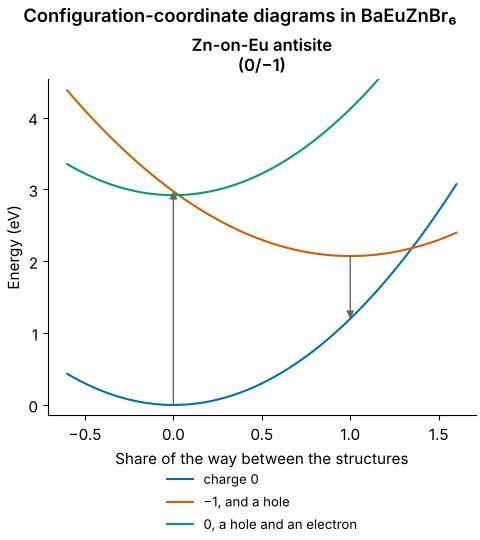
For one transition that has a band shape, each charge state's energy along the straight line between the two relaxed structures, drawn as a parabola through its two calculated points. The arrow up is absorption of an electron from the valence band into the defect, and any arrow down is emission as a hole is caught. The green curve is the blue one raised by the gap.

### Limits

Only two points fix each parabola, so a large change of structure is described roughly. No transition's strength was calculated, nor the rate at which it would pass without light, so these are where bands would lie and not how bright they would be. An absorption above the gap would be hidden by the crystal's own. The error bars leave out the cell's size and the functional. The Ba-on-Zn antisite (0/−1) is left out, as the orbital that would be filled or emptied is centred far from the defect.
